# Simulated properties of Cs16ScGaFeCoH28, polymorph S57

The nominal charges in Cs16ScGaFeCoH28 are Cs +1, Sc +3, Ga +3, Fe +3, Co +3 and H -1. A structure search gave the polymorphs and their orderings their names. “The learned potential” is the interatomic potential of that search. Our DFT code, like VASP, is a plane-wave DFT code. These logs supplement a report on the compound, whose other calculations supply the inputs that aren't derived here.

S57, an ordered state, as relaxed in r²SCAN+rVV10 with no U, in fractional coordinates:
P1; a 9.760, b 11.188, c 11.294, α 63.7, β 81.9, γ 84.6
Cs 0.950 0.045 0.420
Cs 0.406 0.823 0.348
Cs 0.108 0.601 0.654
Cs 0.518 0.089 0.606
Cs 0.974 0.392 0.092
Cs 0.114 0.193 0.640
Cs 0.812 0.888 0.804
Cs 0.817 0.825 0.236
Cs 0.151 0.551 0.324
Cs 0.400 0.292 0.811
Cs 0.577 0.172 0.238
Cs 0.798 0.218 0.865
Cs 0.155 0.047 0.083
Cs 0.238 0.802 0.887
Cs 0.611 0.600 0.116
Cs 0.672 0.616 0.650
Sc 0.786 0.382 0.439
Ga 0.350 0.441 0.020
Fe 0.513 0.463 0.477
Co 0.493 0.949 0.969
H 0.616 0.369 0.587
H 0.325 0.517 0.109
H 0.092 0.309 0.842
H 0.429 0.559 0.362
H 0.661 0.909 0.464
H 0.578 0.380 0.398
H 0.810 0.189 0.590
H 0.469 0.037 0.048
H 0.297 0.293 0.100
H 0.381 0.369 0.522
H 0.368 0.020 0.886
H 0.858 0.538 0.264
H 0.588 0.055 0.860
H 0.766 0.290 0.325
H 0.994 0.963 0.935
H 0.395 0.840 0.079
H 0.855 0.603 0.855
H 0.621 0.881 0.045
H 0.270 0.519 0.893
H 0.642 0.561 0.411
H 0.086 0.803 0.360
H 0.521 0.860 0.892
H 0.437 0.546 0.556
H 0.511 0.433 0.973
H 0.856 0.129 0.147
H 0.222 0.940 0.585
H 0.895 0.449 0.546
H 0.985 0.321 0.394
Cs has 5 to 10 H at 2.81–3.51 Å (uncounted ones from 3.44); Sc has 8 H at 2.00–2.27 Å; Ga has 4 H at 1.57–1.60 Å; Fe has 6 H at 1.55–1.63 Å; Co has 6 H at 1.54–1.58 Å.
By those neighbours, the Cs polyhedra share corners, edges and faces with one another and form a three-dimensional network; no two Sc share an anion; no two Ga share an anion; no two Fe share an anion; no two Co share an anion. All the bonds between cations and anions together form a three-dimensional network.

A calculation below may use another cell or other axes, or relax the structure again.

## Magnetism of Cs16ScGaFeCoH28, polymorph S57

These runs look for the magnetic ground state. They fix a Hubbard U, try several fillings of the open shells, and go on to compare spin orders where there are any to compare.

Starting structure, polymorph S57, as r²SCAN+rVV10 relaxed it
atoms  volume (Å³ an atom)
48     22.785

Our DFT code, linear response in r²SCAN+U, polymorph S57, in a first state, with U in = Co 4.0 eV, Fe 4.0 eV, cell repeated 1×1×1
Crystal: 48 atoms, lattice volume = 1093.664 Å³
Fe (atom 29 and its equivalents): n₀ = 6.0776, χ₀ = -0.1490 eV⁻¹, χ = -0.0895 eV⁻¹, U = 4.459 eV
Co (atom 30 and its equivalents): n₀ = 7.8991, χ₀ = -0.3301 eV⁻¹, χ = -0.1057 eV⁻¹, U = 6.430 eV

Our DFT code, linear response in r²SCAN+U, polymorph S57, in the lowest state of an earlier search, with U in = Co 6.43 eV, Fe 4.46 eV, cell repeated 1×1×1
Crystal: 48 atoms, lattice volume = 1093.664 Å³
Fe (atom 29 and its equivalents): n₀ = 6.8025, χ₀ = -0.3163 eV⁻¹, χ = -0.1080 eV⁻¹, U = 6.101 eV
Co (atom 30 and its equivalents): n₀ = 7.8772, χ₀ = -0.3157 eV⁻¹, χ = -0.1054 eV⁻¹, U = 6.319 eV

Our DFT code, linear response in r²SCAN+U, polymorph S57, in the lowest state of the search below, with U in = Co 6.32 eV, Fe 6.1 eV, cell repeated 1×1×1
Crystal: 48 atoms, lattice volume = 1093.664 Å³
Fe (atom 29 and its equivalents): n₀ = 6.7848, χ₀ = -0.2804 eV⁻¹, χ = -0.1031 eV⁻¹, U = 6.132 eV
Co (atom 30 and its equivalents): n₀ = 7.8792, χ₀ = -0.3202 eV⁻¹, χ = -0.1060 eV⁻¹, U = 6.313 eV

U by element, polymorph S57. The U used comes from the state before the last search, as the mean over that element's sites, and the last column is how far it moves when recalculated in that search's lowest state
element  U used (eV)  from             change (eV)
Co       6.32         linear response  -0.01
Fe       6.1          linear response  0.03

Occupation-matrix control in r²SCAN+U, polymorph S57, Fe with 5 electrons: 5 of 5 starts converged (the shell has 1 high-spin filling), and the lowest 5 are listed
start                        above lowest (eV an ion)  gap (eV)  moments (μB)
↑ xz yz xy, ↓ xz xy          0.0000                    2.99      Fe +1.17 Co +0.06
↑ xz yz xy, ↓ xz yz          0.0000                    2.99      Fe +1.17 Co +0.03
↑ z2 xz yz xy, ↓ xy          0.4954                    0.46      Fe +2.24 Co +0.10
↑ z2 xz yz xy, ↓ xz          0.5455                    0.33      Fe +2.24 Co +0.17
↑ z2 xz yz x2-y2 xy, ↓ none  1.0751                    1.68      Fe +2.96 Co +0.14

Occupation-matrix control in r²SCAN+U, polymorph S57, Co with 6 electrons: 9 of 9 starts converged (the shell has 5 high-spin fillings), and the lowest 9 are listed
start                         above lowest (eV an ion)  gap (eV)  moments (μB)
↑ xz yz xy, ↓ xz yz xy        0.0000                    2.99      Fe +1.17 Co -0.00
↑ z2 xz yz xy, ↓ yz xy        0.7986                    0.46      Fe +1.18 Co +1.47
↑ z2 xz yz xy, ↓ xz yz        0.8773                    0.26      Fe +1.18 Co +1.47
↑ z2 yz xy, ↓ z2 yz xy        0.9287                    0.75      Fe +1.18 Co -0.67
↑ z2 xz yz x2-y2 xy, ↓ x2-y2  1.8744                    1.12      Fe +1.18 Co +2.14
↑ z2 xz yz x2-y2 xy, ↓ xz     1.9772                    1.14      Fe +1.18 Co +2.19
↑ z2 xz yz x2-y2 xy, ↓ xy     1.9884                    0.93      Fe +1.18 Co +2.19
↑ z2 xz yz x2-y2 xy, ↓ z2     1.9889                    0.93      Fe +1.18 Co +2.19
↑ z2 xz yz x2-y2 xy, ↓ yz     1.9916                    1.00      Fe +1.18 Co +2.19

U-ramping in r²SCAN+U, polymorph S57
share of U  E (eV)         gap (eV)
0           -106981.76249  1.487
0.1         -106981.03957  1.956
0.2         -106980.32477  2.379
0.4         -106978.9174   2.821
0.6         -106977.53787  3.067
0.8         -106976.18758  3.048
1           -106974.87469  2.991

The routes to the ground state at that U, polymorph S57. Each is named for its start, which the run is free to leave. The fillings tried have the nominal charge's count of electrons, or one within an electron of it. Where none of them beat the state that the search began with, an element's lowest filling is that state's
route                          E (eV)         gap (eV)  moments (μB)
lowest of all                  -106974.87472  2.99      Fe +1.17 Co +0.00
each element's lowest filling  -106974.87472  2.99      Fe +1.17 Co +0.00
Our code's search              -106974.87472  2.991     Fe +1.17 Co -0.02
U-ramping                      -106974.87469  2.991     Fe +1.17 Co -0.00

Unlike fillings after relaxation of the cell and atoms in r²SCAN+U+D4, polymorph S57. The spin orders are calculated on filling 2
state      atoms  volume (Å³ an atom)  space group  E (eV)         gap (eV)  moments (μB)
filling 1  48     23.308               P1           -106977.2481   2.783     Fe +1.29 Co +0.00
filling 2  48     23.551               P1           -106977.40702  1.155     Fe +2.67 Co +0.02
filling 3  48     23.4                 P1           -106976.88447  1.108     Fe +1.30 Co +1.78

The same in HSE06+D4, polymorph S57
state      E (eV)         gap (eV)  moments (μB)
filling 2  -106793.53041  2.135     Fe +2.40 Co +0.00
filling 1  -106794.16632  3.579     Fe +0.93 Co -0.00
filling 3  -106792.92233  1.904     Fe +0.93 Co +1.57

The primitive cell to which the supercells and wavevectors below refer, and its spins, polymorph S57
a =   9.9547   0.0808  -0.0751  (Å; length 9.955)
b =   1.2060  11.1986  -0.0895  (Å; length 11.264)
c =   1.5300   4.8354  10.1030  (Å; length 11.305)
element  fractional position   moment (μB)
Fe       0.4996 0.4635 0.4749  +2.67

Collinear spin orders in r²SCAN+U, polymorph S57: the lowest 7 of 7, each against parallel spins in its own supercell (rows of the matrix on the primitive cell)
supercell    spins  above parallel (meV a primitive cell)  gap (eV)
100/020/001  ud     -0.017                                 1.16
100/010/002  ud     -0.013                                 1.16
100/011/002  ud     -0.004                                 1.16
110/020/001  ud     0.027                                  1.19
101/010/002  ud     0.028                                  1.19
101/011/002  ud     0.032                                  1.19
200/010/001  ud     0.115                                  1.19

The order that is called the lowest from here on, polymorph S57
ud in 100/010/002
It lies 0.004 meV a primitive cell above ud in 100/020/001, and is taken because a near-tie goes to the earlier supercell in a fixed list, and to parallel spins.

Heisenberg fit, E = −Σ J s·s′ over pairs of unit spins within 15.93 Å, polymorph S57: 7 orders, rms energy 0.048 meV, rms miss of an order that is left out 0.048 meV
pair   distance (Å)  pairs a cell  J (meV)         error (meV)
Fe–Fe  9.96–9.96     1             not determined
Fe–Fe  11.26–11.26   1             not determined
Fe–Fe  11.30–11.30   1             not determined
Fe–Fe  12.02–12.02   1             not determined
Fe–Fe  14.04–14.04   1             not determined
Fe–Fe  14.15–14.15   1             not determined
Fe–Fe  15.48–15.48   1             not determined
Fe–Fe  15.73–15.73   1             not determined
Fe–Fe  15.87–15.87   1             not determined

Our DFT code, HSE06, polymorph S57, the lowest order, run in supercell 100/010/002
Crystal: 96 atoms, lattice volume = 2260.860 Å³
Magnetization: 0.0000 μB (229.0000 up, 229.0000 down)
Absolute magnetization: 7.2350 μB (∫|ρ↑−ρ↓|, with the PAW one-centre terms)
E sigma→0 (E₀):  -213576.181442 eV

Our DFT code, HSE06, polymorph S57, a rival (uu in 100/010/002), run in supercell 100/010/002
Crystal: 96 atoms, lattice volume = 2260.860 Å³
Magnetization: 6.0000 μB (232.0000 up, 226.0000 down)
Absolute magnetization: 7.2360 μB (∫|ρ↑−ρ↓|, with the PAW one-centre terms)
E sigma→0 (E₀):  -213576.181443 eV

That rival above the lowest order, polymorph S57. It is the closest among the orders that fit one supercell with the lowest, kept their moments before the hybrid and differ from it in the fitted pairs' alignments. The hybrid's difference is rounded to a hundredth of a meV
functional  meV a primitive cell
r²SCAN+U    0.013
HSE06       -0.000
other orders that lie below that rival in r²SCAN+U and weren't run in HSE06: 2, the nearest within 0.004 meV of the lowest

No Monte Carlo for polymorph S57, as the fit doesn't determine the couplings: the orders' rms energy is under a tenth of a meV
range of the orders' energies, a spin, over k_B (K): 1.53

The lowest order after its own relaxation in r²SCAN+U+D4, polymorph S57. A supercell has its own k-mesh, so this energy doesn't compare with the primitive cell's
state         atoms  volume (Å³ an atom)  space group  E (eV)         gap (eV)  moments (μB)
lowest order  96     23.551               P1           -213954.81428  1.162     Fe +2.67,-2.67 Co -0.01,+0.01



Our DFT code, the lowest of the runs with spin–orbit coupling, polymorph S57. Fully relativistic potentials give this energy a zero of its own.
r²SCAN+U gives a shell that isn't half full too little orbital moment, in an f shell by several times, so its orbital and total moments here are unreliable
Magnetization: |M| = 0.0000 μB,  M = (+0.0000, -0.0000, +0.0000) μB
E sigma→0 (E₀):  -213527.233352 eV
--- Hubbard shell moments (per corrected site; Tr N in electrons; μ in μ_B) ---
  shell 0 (Fe): Tr N=5.9926  μ_S=(+0.2691, -1.5532, +3.6120)  μ_L=(-0.0005, -0.0103, +0.0213)  μ=(+0.2686, -1.5635, +3.6333)
  shell 1 (Co): Tr N=7.8637  μ_S=(+0.0026, -0.0145, +0.0339)  μ_L=(-0.0000, -0.0008, +0.0017)  μ=(+0.0025, -0.0153, +0.0356)
  shell 2 (Fe): Tr N=5.9926  μ_S=(-0.2691, +1.5532, -3.6120)  μ_L=(+0.0005, +0.0103, -0.0213)  μ=(-0.2686, +1.5635, -3.6333)
  shell 3 (Co): Tr N=7.8637  μ_S=(-0.0026, +0.0145, -0.0339)  μ_L=(+0.0000, +0.0008, -0.0017)  μ=(-0.0025, +0.0153, -0.0356)

Our DFT code, high-frequency dielectric response in HSE06, polymorph S57
The run left the spins that it started with, so it sets no share of exact exchange, and the final method is HSE06+D4.

On the structure relaxed in HSE06+D4, polymorph S57 (96 atoms, P1, 23.08 Å³ an atom). The gaps are between the points of a coarse k-mesh, and so are upper limits
method and order          E (eV)         gap (eV)  net moment (μB)  moments (μB)
HSE06+D4, lowest order    -213587.32596  2.137     0.0              Fe +2.28,-2.28 Co +0.00,-0.00
HSE06+D4, parallel spins  -213587.32596  2.131     6.0              Fe +2.28,+2.28 Co +0.00,+0.00

The lowest order's own cell after that relaxation, and its moments over 0.3 μB, polymorph S57
a =   9.8852   0.0786  -0.0810  (Å; length 9.886)
b =   1.1958  11.1192  -0.0879  (Å; length 11.184)
c =   1.8283  -1.5141  20.1710  (Å; length 20.310)
element  fractional position   moment (μB)
Fe       0.5011 0.7002 0.2377  +2.28
Fe       0.5011 0.2002 0.7377  -2.28

### Limits

An order is the lowest only among the collinear ones that were tried, and on the one state of the open shells that they started from. Any temperature is for classical spins with fitted couplings. For an open f shell that isn't half filled, those leave out the shell's large anisotropy, and the temperature is no prediction.

## Inelastic neutron scattering of polymorph S57

The phonons here are calculated in the learned interatomic potential that was used for the structure search.

A neutron that creates a phonon loses that phonon's energy, so the scattering at each momentum transfer Q maps the spectrum. For one mode of angular frequency ω and eigenvector e, the strength is |Σ b·exp(−Q·U·Q/2)·(Q·e)/√m|²·(n + 1)·ħ/(2ω). Σ runs over the primitive cell's N atoms, b is the natural element's coherent scattering length in pymatgen's table, U the atom's mean square displacement, m its mass and n the mode's occupation. The dynamical matrix is taken at Q with the atoms' positions in its phases, so e already holds the phase factor through which the atoms interfere. S(Q, E) is the sum of the strengths in an energy bin, averaged over the directions of Q, and divided by N and by the bin's width. Modes under 0.1 THz are left out.

### Polymorph S57

The phonons are the learned potential's, from a supercell of 288 atoms. In each of 40 shells of Q, 0.25 1/Å thick, 100 vectors were drawn at random. The table gives S(Q, E) in thousandths of fm² per meV and atom, averaged over ranges of Q in 1/Å. Empty rows are skipped. Below the optical modes the scattering comes from few of the vectors, and is the least sure. Warming fills the low modes, but its thermal factor also weakens every one-phonon line, so the warm spectrum can lie under the cold one at high energies.

| Energy (meV) | 20 K, Q 0 to 2 | 20 K, Q 2 to 4 | 20 K, Q 4 to 6 | 20 K, Q 6 to 8 | 20 K, Q 8 to 10 | 300 K, Q 2 to 10 |
| --- | --- | --- | --- | --- | --- | --- |
| 0.0 to 2.6 | 8.9 | 64.1 | 114.7 | 210.1 | 250.4 | 407.4 |
| 2.6 to 5.2 | 10.6 | 70.8 | 138.5 | 246.9 | 333.7 | 287.2 |
| 5.2 to 7.8 | 7.4 | 50.7 | 107.3 | 189.7 | 260.5 | 158.9 |
| 7.8 to 10.4 | 3.3 | 23.9 | 52.4 | 92.6 | 128.9 | 62.6 |
| 10.4 to 12.9 | 0.4 | 8.9 | 13.4 | 26.1 | 28.8 | 13.2 |
| 12.9 to 15.5 | 1.3 | 23.0 | 42.0 | 83.8 | 90.8 | 49.3 |
| 15.5 to 18.1 | 1.0 | 15.4 | 21.1 | 43.0 | 47.7 | 24.7 |
| 18.1 to 20.7 | 0.3 | 4.5 | 6.8 | 11.8 | 12.9 | 6.9 |
| 20.7 to 23.3 | 1.8 | 15.6 | 39.2 | 58.9 | 85.0 | 36.0 |
| 28.5 to 31.1 | 1.1 | 6.9 | 13.0 | 20.3 | 28.5 | 10.2 |
| 31.1 to 33.7 | 4.0 | 26.1 | 37.3 | 29.8 | 16.6 | 9.7 |
| 33.7 to 36.3 | 0.0 | 0.0 | 0.0 | 0.0 | 0.0 | 0.0 |
| 36.3 to 38.8 | 1.2 | 12.8 | 21.3 | 19.2 | 12.1 | 5.5 |
| 38.8 to 41.4 | 0.8 | 4.4 | 6.6 | 5.2 | 2.4 | 2.0 |
| 41.4 to 44.0 | 2.0 | 15.9 | 23.7 | 21.1 | 11.5 | 7.2 |
| 44.0 to 46.6 | 0.7 | 5.5 | 8.9 | 7.7 | 4.9 | 2.7 |
| 46.6 to 49.2 | 3.2 | 33.1 | 50.9 | 45.8 | 31.5 | 19.4 |
| 49.2 to 51.8 | 3.4 | 30.7 | 43.9 | 43.6 | 27.1 | 15.7 |
| 51.8 to 54.4 | 0.0 | 0.3 | 0.5 | 0.3 | 0.1 | 0.1 |
| 54.4 to 57.0 | 1.2 | 16.1 | 23.3 | 23.7 | 14.6 | 9.1 |
| 57.0 to 59.6 | 1.2 | 15.1 | 22.0 | 24.5 | 18.3 | 8.3 |
| 59.6 to 62.2 | 2.6 | 24.5 | 37.1 | 38.4 | 29.2 | 13.9 |
| 62.2 to 64.7 | 3.3 | 23.4 | 38.5 | 38.0 | 23.1 | 13.5 |
| 64.7 to 67.3 | 3.0 | 19.2 | 31.0 | 31.2 | 20.1 | 11.4 |
| 67.3 to 69.9 | 1.5 | 7.5 | 13.8 | 12.7 | 8.4 | 5.1 |
| 69.9 to 72.5 | 3.6 | 23.4 | 38.0 | 37.0 | 26.0 | 14.8 |
| 72.5 to 75.1 | 3.4 | 22.2 | 35.7 | 35.2 | 24.4 | 13.9 |
| 75.1 to 77.7 | 2.4 | 14.2 | 24.6 | 22.4 | 14.6 | 9.0 |
| 77.7 to 80.3 | 1.3 | 7.1 | 12.1 | 11.2 | 7.7 | 4.5 |
| 80.3 to 82.9 | 2.0 | 11.6 | 19.0 | 17.9 | 12.8 | 7.0 |
| 82.9 to 85.5 | 2.2 | 12.2 | 21.1 | 20.2 | 14.2 | 7.7 |
| 85.5 to 88.1 | 0.9 | 4.4 | 8.2 | 8.7 | 6.3 | 3.0 |
| 88.1 to 90.6 | 3.6 | 19.9 | 35.7 | 37.0 | 26.9 | 12.6 |
| 90.6 to 93.2 | 2.6 | 11.1 | 19.6 | 21.1 | 14.8 | 7.4 |
| 93.2 to 95.8 | 4.6 | 19.7 | 34.5 | 33.7 | 24.8 | 10.1 |
| 95.8 to 98.4 | 5.9 | 23.4 | 43.6 | 43.4 | 33.9 | 14.0 |
| 98.4 to 101.0 | 2.4 | 10.8 | 20.6 | 23.1 | 16.8 | 7.1 |
| 101.0 to 103.6 | 3.8 | 14.6 | 29.5 | 29.0 | 21.0 | 8.7 |
| 103.6 to 106.2 | 4.1 | 14.5 | 28.3 | 29.0 | 20.9 | 9.5 |
| 108.8 to 111.4 | 2.4 | 8.9 | 19.8 | 21.3 | 16.1 | 6.7 |
| 111.4 to 113.9 | 1.4 | 4.6 | 10.3 | 10.8 | 7.6 | 3.4 |
| 113.9 to 116.5 | 2.5 | 13.3 | 26.4 | 29.1 | 22.9 | 10.7 |
| 116.5 to 119.1 | 0.4 | 2.5 | 4.1 | 4.5 | 4.8 | 1.9 |
| 119.1 to 121.7 | 0.6 | 3.2 | 6.0 | 7.4 | 6.2 | 2.8 |
| 121.7 to 124.3 | 1.0 | 4.4 | 9.1 | 10.1 | 8.1 | 3.7 |
| 129.5 to 132.1 | 0.8 | 4.1 | 8.4 | 9.7 | 7.8 | 3.5 |
| 147.6 to 150.2 | 1.1 | 3.5 | 7.4 | 8.9 | 6.7 | 2.9 |
| 170.9 to 173.5 | 0.3 | 2.6 | 4.5 | 5.6 | 4.5 | 1.6 |
| 173.5 to 176.1 | 0.1 | 0.9 | 1.8 | 2.0 | 2.0 | 0.6 |
| 178.7 to 181.3 | 0.3 | 2.3 | 4.6 | 5.4 | 5.9 | 1.9 |
| 181.3 to 183.9 | 0.6 | 5.5 | 11.1 | 13.7 | 13.8 | 4.4 |
| 183.9 to 186.5 | 0.6 | 4.4 | 8.7 | 10.9 | 10.0 | 3.2 |
| 186.5 to 189.1 | 0.5 | 3.0 | 6.3 | 7.3 | 8.0 | 2.8 |
| 202.0 to 204.6 | 0.6 | 2.9 | 5.8 | 7.8 | 6.6 | 2.1 |
| 204.6 to 207.2 | 0.6 | 2.7 | 5.9 | 6.5 | 5.8 | 2.2 |
| 212.4 to 214.9 | 0.6 | 2.9 | 5.9 | 7.0 | 6.1 | 2.0 |
| 214.9 to 217.5 | 1.5 | 8.1 | 16.4 | 19.3 | 17.3 | 5.3 |
| 220.1 to 222.7 | 0.5 | 2.8 | 5.5 | 6.3 | 6.8 | 2.2 |
| 222.7 to 225.3 | 0.4 | 2.3 | 4.8 | 5.4 | 4.9 | 1.1 |
| 227.9 to 230.5 | 0.4 | 2.4 | 4.7 | 5.2 | 5.1 | 1.2 |
| 235.7 to 238.3 | 0.6 | 2.2 | 4.5 | 5.9 | 4.8 | 1.2 |

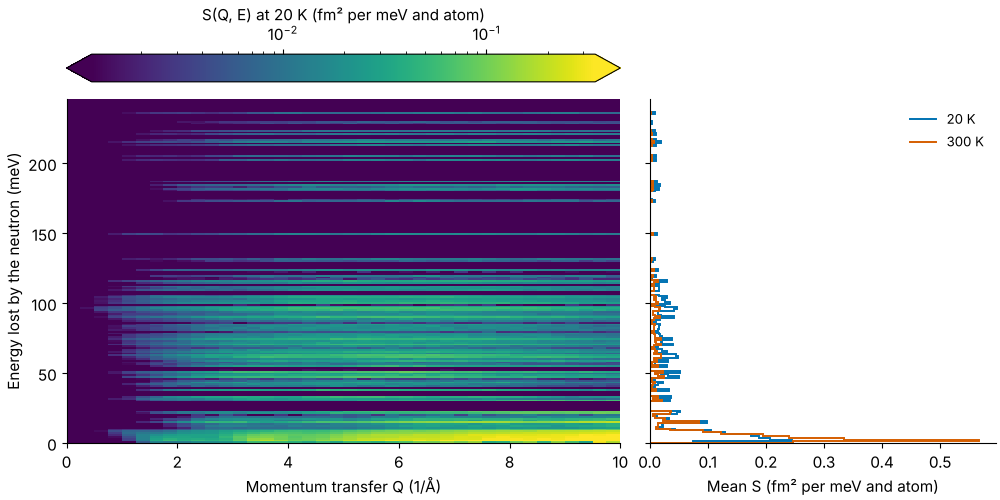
The coherent one-phonon scattering by a powder of S57 at 20 K (left, on a logarithmic scale), and its mean over Q from 2 to 10 1/Å at two temperatures (right). The speckle comes from sampling 100 vectors in each shell of Q.

These are the peaks of the mean spectrum at 20 K. A peak is a bin, 1.29 meV wide, that stands over three combined standard errors above the dip between it and any higher one. The search starts after the first bin that lies wholly above 0.1 THz, and at most the ten highest are listed. The spectrum is highest at 1.9 meV, with S = 0.2454 ±0.0051, but that bin doesn't pass this test, so the table omits it.

| Energy (meV) | THz | S (fm² per meV and atom) | Standard error of S over ten batches of directions |
| --- | --- | --- | --- |
| 14.9 | 3.60 | 0.0985 | ±0.0030 |
| 22.7 | 5.48 | 0.0521 | ±0.0017 |
| 33.0 | 7.98 | 0.0365 | ±0.0007 |
| 47.3 | 11.43 | 0.0496 | ±0.0009 |
| 51.1 | 12.37 | 0.0526 | ±0.0007 |
| 61.5 | 14.87 | 0.0478 | ±0.0008 |
| 70.6 | 17.06 | 0.0409 | ±0.0005 |
| 74.5 | 18.00 | 0.0391 | ±0.0005 |
| 90.0 | 21.76 | 0.0425 | ±0.0006 |
| 96.5 | 23.33 | 0.0465 | ±0.0005 |

### Limits

As a test, six supercells were drawn from the harmonic phonons' own distribution of displacements, with zero-point motion. This is the rms force that the harmonic constants miss in them, as a share of the whole, at the first of 100, 300 and 600 K where it passes 40%. A large share need not shift an element's mean frequency much.

| T (K) | All atoms of S57 | H | Sc | Fe | Co | Ga | Cs |
| --- | --- | --- | --- | --- | --- | --- | --- |
| 100 | 35% | 34% | 40% | 32% | 38% | 34% | 44% |
| 300 | 44% | 43% | 47% | 39% | 48% | 42% | 49% |

The bars cover the sampling alone. Incoherent scattering, absorption, scattering by several phonons and the modes' widths are left out, as is which Q and E an instrument can reach. In S57 44% of the rms force at 300 K isn't harmonic, so its values at that temperature and above are rough. For Cs in S57 44% of the rms force isn't harmonic at 100 K, so that element's motion is rough from there. No separate long-range electric term is added to the phonons, so the splitting of longitudinal from transverse optical modes is missing at Γ and rough near it. The potential has no spins, and magnetic scattering is left out. Ordinary hydrogen scatters mostly incoherently, so a measured spectrum would follow its own motion instead.

## Powder patterns and thermal motion of polymorph S57

DFT here is VASP in r²SCAN+rVV10.

The phonons here are calculated in the learned interatomic potential that was used for the structure search.

A powder pattern is how a laboratory would recognise the phase. The lines' places follow from the cell by Bragg's law, λ = 2d sin θ, and their strengths from the structure factor F = Σ f·exp(−2π² g·U·g)·exp(2πi g·r), summed over the atoms. Here g is the reciprocal vector of length 1/d, r an atom's place, U its tensor of mean square displacements, and f its scattering strength. For X-rays f starts at the atomic number and falls with sin θ/λ, and for neutrons it's a fixed length, which doesn't grow with the atomic number. Both come from standard tables for neutral, natural atoms. The wavelength is set to λ = 1.5406 Å (copper Kα₁) throughout.

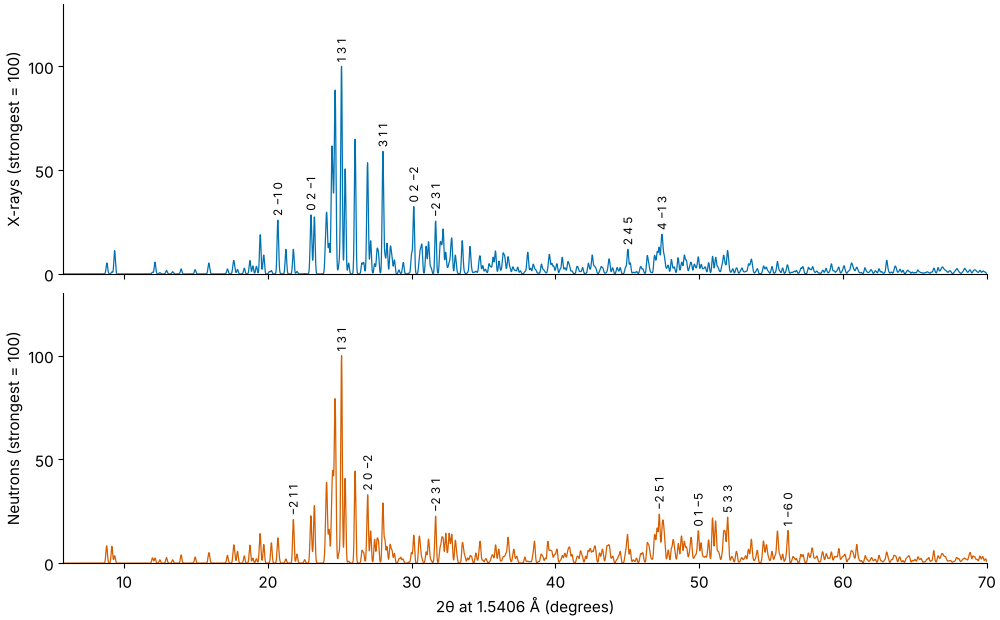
The calculated powder pattern of S57, for X-rays (top) and neutrons (bottom). Lines are given a full width of 0.12°, and some strong peaks are labelled, in the conventional cell of S57, by the reflection that adds the most at their top.

### Polymorph S57

DFT's static cell, in P1, has a = 9.760, b = 11.188 and c = 11.294 Å, with α = 63.7°, β = 81.9° and γ = 84.6°. No thermal expansion could be calculated for it, so that cell is used, and a warm sample's lines would shift.

#### Thermal motion

An atom of mass m has U = Σ E·e·e*/(m·ω²), averaged over the mesh's wave vectors and summed over the branches, where E is a mode's energy with its zero-point part and e the atom's part of its eigenvector. These come from the learned potential's harmonic phonons, on a mesh of 8×6×6. A finite mesh misses a little of the longest waves' motion. At 300 K the distinct sites have the following, in Å², with B = 8π²U for the mean.

| Element and Wyckoff letter | x | y | z | Least U | Middle | Greatest | Mean U | B |
| --- | --- | --- | --- | --- | --- | --- | --- | --- |
| H a | 0.6161 | 0.3692 | 0.5875 | 0.0297 | 0.0387 | 0.0653 | 0.0445 | 3.52 |
| H a | 0.3252 | 0.5174 | 0.1094 | 0.0388 | 0.0804 | 0.1104 | 0.0765 | 6.04 |
| H a | 0.0925 | 0.3088 | 0.8415 | 0.0495 | 0.0535 | 0.0646 | 0.0559 | 4.41 |
| H a | 0.4287 | 0.5595 | 0.3618 | 0.0278 | 0.0542 | 0.0822 | 0.0547 | 4.32 |
| H a | 0.6615 | 0.9092 | 0.4642 | 0.0491 | 0.0666 | 0.0850 | 0.0669 | 5.28 |
| H a | 0.5775 | 0.3796 | 0.3981 | 0.0411 | 0.0441 | 0.0547 | 0.0466 | 3.68 |
| H a | 0.8101 | 0.1890 | 0.5903 | 0.0342 | 0.0472 | 0.0624 | 0.0480 | 3.79 |
| H a | 0.4686 | 0.0371 | 0.0479 | 0.0404 | 0.0503 | 0.0699 | 0.0535 | 4.23 |
| H a | 0.2968 | 0.2933 | 0.0998 | 0.0505 | 0.0675 | 0.1120 | 0.0767 | 6.05 |
| H a | 0.3813 | 0.3690 | 0.5218 | 0.0353 | 0.0514 | 0.0743 | 0.0537 | 4.24 |
| H a | 0.3677 | 0.0195 | 0.8864 | 0.0307 | 0.0441 | 0.0519 | 0.0422 | 3.33 |
| H a | 0.8583 | 0.5381 | 0.2645 | 0.0362 | 0.0428 | 0.0501 | 0.0430 | 3.40 |
| H a | 0.5883 | 0.0550 | 0.8602 | 0.0362 | 0.0486 | 0.0623 | 0.0490 | 3.87 |
| H a | 0.7656 | 0.2902 | 0.3252 | 0.0332 | 0.0533 | 0.0827 | 0.0564 | 4.46 |
| H a | 0.9939 | 0.9627 | 0.9349 | 0.0483 | 0.0686 | 0.1008 | 0.0726 | 5.73 |
| H a | 0.3947 | 0.8395 | 0.0789 | 0.0364 | 0.0563 | 0.0605 | 0.0511 | 4.03 |
| H a | 0.8548 | 0.6029 | 0.8547 | 0.0482 | 0.0626 | 0.1152 | 0.0753 | 5.95 |
| H a | 0.6206 | 0.8811 | 0.0451 | 0.0290 | 0.0641 | 0.0897 | 0.0609 | 4.81 |
| H a | 0.2701 | 0.5185 | 0.8930 | 0.0390 | 0.0592 | 0.1468 | 0.0817 | 6.45 |
| H a | 0.6419 | 0.5613 | 0.4111 | 0.0340 | 0.0468 | 0.0611 | 0.0473 | 3.73 |
| H a | 0.0856 | 0.8027 | 0.3603 | 0.0449 | 0.0518 | 0.0649 | 0.0539 | 4.25 |
| H a | 0.5214 | 0.8601 | 0.8922 | 0.0388 | 0.0463 | 0.0529 | 0.0460 | 3.63 |
| H a | 0.4374 | 0.5461 | 0.5557 | 0.0367 | 0.0479 | 0.0716 | 0.0520 | 4.11 |
| H a | 0.5113 | 0.4329 | 0.9729 | 0.0513 | 0.0667 | 0.0855 | 0.0678 | 5.36 |
| H a | 0.8563 | 0.1293 | 0.1475 | 0.0476 | 0.0518 | 0.0560 | 0.0518 | 4.09 |
| H a | 0.2218 | 0.9396 | 0.5852 | 0.0616 | 0.0836 | 0.3927 | 0.1793 | 14.16 |
| H a | 0.8950 | 0.4495 | 0.5457 | 0.0367 | 0.0520 | 0.0694 | 0.0527 | 4.16 |
| H a | 0.9854 | 0.3211 | 0.3937 | 0.0363 | 0.0453 | 0.0475 | 0.0430 | 3.40 |
| Sc a | 0.7857 | 0.3816 | 0.4392 | 0.0176 | 0.0216 | 0.0227 | 0.0206 | 1.63 |
| Fe a | 0.5127 | 0.4628 | 0.4769 | 0.0185 | 0.0230 | 0.0366 | 0.0260 | 2.05 |
| Co a | 0.4933 | 0.9485 | 0.9692 | 0.0196 | 0.0291 | 0.0314 | 0.0267 | 2.11 |
| Ga a | 0.3501 | 0.4408 | 0.0200 | 0.0296 | 0.0337 | 0.0508 | 0.0380 | 3.00 |
| Cs a | 0.9498 | 0.0448 | 0.4198 | 0.0261 | 0.0318 | 0.0466 | 0.0348 | 2.75 |
| Cs a | 0.4062 | 0.8230 | 0.3475 | 0.0277 | 0.0336 | 0.0680 | 0.0431 | 3.40 |
| Cs a | 0.1079 | 0.6010 | 0.6538 | 0.0283 | 0.0625 | 0.0803 | 0.0570 | 4.50 |
| Cs a | 0.5175 | 0.0889 | 0.6061 | 0.0306 | 0.0341 | 0.0493 | 0.0380 | 3.00 |
| Cs a | 0.9743 | 0.3915 | 0.0917 | 0.0322 | 0.0332 | 0.0414 | 0.0356 | 2.81 |
| Cs a | 0.1137 | 0.1930 | 0.6400 | 0.0282 | 0.0383 | 0.0466 | 0.0377 | 2.98 |
| Cs a | 0.8118 | 0.8881 | 0.8041 | 0.0321 | 0.0393 | 0.0496 | 0.0403 | 3.18 |
| Cs a | 0.8166 | 0.8254 | 0.2357 | 0.0310 | 0.0386 | 0.0490 | 0.0396 | 3.12 |
| Cs a | 0.1513 | 0.5513 | 0.3243 | 0.0286 | 0.0320 | 0.0532 | 0.0379 | 3.00 |
| Cs a | 0.3995 | 0.2918 | 0.8113 | 0.0258 | 0.0278 | 0.0366 | 0.0301 | 2.38 |
| Cs a | 0.5765 | 0.1722 | 0.2380 | 0.0282 | 0.0434 | 0.0777 | 0.0498 | 3.93 |
| Cs a | 0.7983 | 0.2182 | 0.8654 | 0.0323 | 0.0423 | 0.0649 | 0.0465 | 3.67 |
| Cs a | 0.1548 | 0.0465 | 0.0830 | 0.0277 | 0.0302 | 0.0446 | 0.0342 | 2.70 |
| Cs a | 0.2381 | 0.8019 | 0.8872 | 0.0289 | 0.0360 | 0.1054 | 0.0568 | 4.48 |
| Cs a | 0.6110 | 0.5999 | 0.1163 | 0.0243 | 0.0342 | 0.0434 | 0.0340 | 2.68 |
| Cs a | 0.6718 | 0.6162 | 0.6497 | 0.0347 | 0.0395 | 0.0821 | 0.0521 | 4.11 |

| T (K) | Mean U of H | Mean U of Sc | Mean U of Fe | Mean U of Co | Mean U of Ga | Mean U of Cs |
| --- | --- | --- | --- | --- | --- | --- |
| 0 | 0.0272 | 0.0027 | 0.0028 | 0.0028 | 0.0036 | 0.0030 |
| 100 | 0.0356 | 0.0076 | 0.0092 | 0.0094 | 0.0132 | 0.0142 |
| 200 | 0.0473 | 0.0140 | 0.0175 | 0.0180 | 0.0255 | 0.0279 |
| 300 | 0.0608 | 0.0206 | 0.0260 | 0.0267 | 0.0380 | 0.0417 |
| 400 | 0.0754 | 0.0273 | 0.0346 | 0.0354 | 0.0506 | 0.0556 |
| 600 | 0.1062 | 0.0408 | 0.0517 | 0.0530 | 0.0758 | 0.0833 |
| 900 | 0.1543 | 0.0610 | 0.0774 | 0.0794 | 0.1136 | 0.1249 |

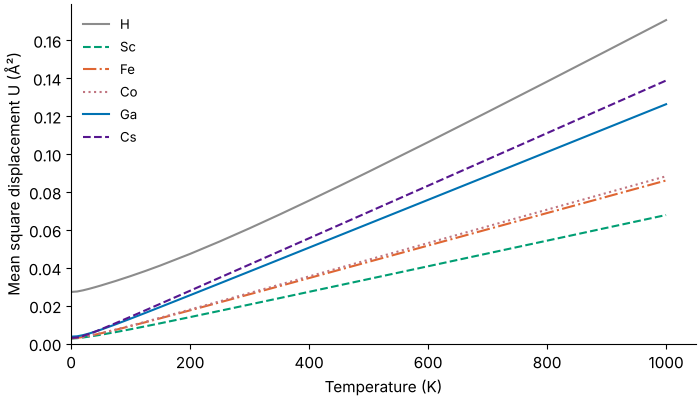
The harmonic mean square displacement along one direction in S57, averaged over directions and over each element's atoms. What remains at 0 K is zero-point motion.

#### The strongest X-ray line, worked through

For 1 3 1, d = 3.5416 Å, so 2θ = 25.12° and sin θ/λ = 0.1412 per Å. Each element's sum is over its atoms in the calculated cell of 48, and holds their phases and thermal factors.

| Element | f (electrons) | Sum, real part | Imaginary part |
| --- | --- | --- | --- |
| H | 0.74 | 1.650 | −4.963 |
| Sc | 16.93 | −0.661 | 0.705 |
| Fe | 22.14 | −0.687 | 0.661 |
| Co | 23.22 | −0.342 | 0.893 |
| Ga | 27.11 | −0.334 | −0.883 |
| Cs | 47.89 | −5.281 | 7.598 |

Adding f times each sum gives |F| = 484.0 electrons. The line's strength is |F|² times the number of equivalent reflections, 2, times the Lorentz and polarisation factor (1 + cos²2θ)/(sin²θ·cos θ) = 39.4. Neutrons have the same form without the factor 1 + cos²2θ.

#### Lines

From 2θ = 3.1° to 70°, 626 distinct reflections reach 1% of the strongest for X-rays or for neutrons. These are the 150 strongest. Reflections that overlap are listed apart.

| h k l | d (Å) | 2θ (°) | Equivalents | X-ray F (electrons) | X-ray strength (strongest = 100) | Neutron F (fm) | Neutron strength (strongest = 100) |
| --- | --- | --- | --- | --- | --- | --- | --- |
| 0 0 1 | 10.0607 | 8.78 | 2 | 27.8 | 2.8 | 10.8 | 11.9 |
| 1 0 0 | 9.6569 | 9.15 | 2 | 20.0 | 1.3 | 12.0 | 13.5 |
| 0 1 1 | 9.4582 | 9.34 | 2 | 70.3 | 16.0 | 8.1 | 6.0 |
| 1 1 1 | 7.2774 | 12.15 | 2 | 65.1 | 8.1 | 8.8 | 4.1 |
| −1 1 1 | 6.3345 | 13.97 | 2 | 49.3 | 3.5 | 12.8 | 6.6 |
| 0 0 2 | 5.0303 | 17.62 | 2 | 82.1 | 6.0 | 21.2 | 11.6 |
| 1 1 −1 | 4.9543 | 17.89 | 2 | 59.5 | 3.1 | 19.5 | 9.5 |
| 0 2 2 | 4.7291 | 18.75 | 2 | 108.3 | 9.2 | 25.2 | 14.4 |
| 2 1 1 | 4.5628 | 19.44 | 2 | 41.0 | 1.2 | 23.7 | 11.9 |
| −1 1 2 | 4.5562 | 19.47 | 2 | 151.2 | 16.6 | 11.3 | 2.7 |
| 2 0 1 | 4.5534 | 19.48 | 2 | 114.0 | 9.4 | 22.8 | 11.0 |
| 1 2 2 | 4.4993 | 19.72 | 2 | 131.5 | 12.2 | 26.7 | 14.7 |
| 1 −2 0 | 4.3831 | 20.24 | 2 | 58.1 | 2.3 | 28.9 | 16.3 |
| 2 −1 0 | 4.2895 | 20.69 | 2 | 238.2 | 36.3 | 31.9 | 19.2 |
| 2 0 −1 | 4.1770 | 21.25 | 2 | 166.5 | 16.8 | 13.6 | 3.3 |
| −2 1 1 | 4.0787 | 21.77 | 2 | 171.3 | 16.9 | 45.4 | 35.1 |
| −1 2 2 | 4.0331 | 22.02 | 2 | 54.6 | 1.7 | 20.9 | 7.3 |
| 0 1 −2 | 3.8693 | 22.97 | 2 | 154.5 | 12.3 | 35.3 | 19.2 |
| 0 2 −1 | 3.8625 | 23.01 | 2 | 244.4 | 30.7 | 37.9 | 22.0 |
| 2 −1 1 | 3.8251 | 23.24 | 2 | 276.7 | 38.5 | 55.1 | 45.7 |
| 0 1 3 | 3.7037 | 24.01 | 2 | 181.3 | 15.4 | 32.5 | 14.9 |
| 2 0 2 | 3.6929 | 24.08 | 2 | 231.7 | 25.0 | 58.6 | 48.2 |
| 0 3 1 | 3.6880 | 24.11 | 2 | 142.1 | 9.4 | 23.2 | 7.5 |
| 1 −1 2 | 3.6829 | 24.15 | 2 | 136.7 | 8.7 | 29.0 | 11.7 |
| 2 1 −1 | 3.6654 | 24.26 | 2 | 208.6 | 20.0 | 43.4 | 26.0 |
| 2 2 2 | 3.6387 | 24.44 | 2 | 409.2 | 75.7 | 56.0 | 42.7 |
| 1 1 3 | 3.6259 | 24.53 | 2 | 303.2 | 41.3 | 66.2 | 59.3 |
| 0 2 3 | 3.6086 | 24.65 | 2 | 369.7 | 60.7 | 73.4 | 72.3 |
| 1 −2 1 | 3.6042 | 24.68 | 2 | 284.4 | 35.9 | 47.2 | 29.8 |
| 0 3 2 | 3.5994 | 24.71 | 2 | 327.9 | 47.5 | 61.2 | 49.9 |
| 1 2 −1 | 3.5686 | 24.93 | 2 | 104.8 | 4.8 | 23.5 | 7.2 |
| 1 2 3 | 3.5532 | 25.04 | 2 | 195.3 | 16.4 | 25.1 | 8.2 |
| 2 2 0 | 3.5416 | 25.12 | 2 | 297.4 | 37.8 | 70.9 | 64.9 |
| 1 3 1 | 3.5416 | 25.12 | 2 | 484.0 | 100.0 | 88.0 | 100.0 |
| 1 3 2 | 3.5110 | 25.35 | 2 | 59.2 | 1.5 | 37.5 | 17.8 |
| 1 1 −2 | 3.5069 | 25.38 | 2 | 411.3 | 70.7 | 64.4 | 52.5 |
| −2 2 1 | 3.4747 | 25.62 | 2 | 134.6 | 7.4 | 11.2 | 1.6 |
| −2 1 2 | 3.4173 | 26.05 | 2 | 149.0 | 8.8 | 16.6 | 3.3 |
| 2 −2 0 | 3.4155 | 26.07 | 2 | 460.6 | 83.8 | 76.8 | 71.0 |
| 0 3 0 | 3.3404 | 26.66 | 2 | 140.8 | 7.5 | 25.9 | 7.7 |
| −1 1 3 | 3.3116 | 26.90 | 2 | 288.6 | 30.8 | 37.2 | 15.7 |
| 2 0 −2 | 3.3060 | 26.95 | 2 | 379.8 | 53.1 | 62.2 | 43.8 |
| 1 0 3 | 3.2822 | 27.15 | 2 | 250.3 | 22.7 | 48.2 | 25.9 |
| −1 3 2 | 3.2496 | 27.42 | 2 | 139.7 | 6.9 | 41.7 | 19.1 |
| −1 2 3 | 3.2304 | 27.59 | 2 | 207.7 | 15.1 | 39.6 | 16.9 |
| 3 0 0 | 3.2190 | 27.69 | 2 | 191.2 | 12.7 | 38.0 | 15.5 |
| 3 1 1 | 3.1842 | 28.00 | 2 | 496.0 | 83.5 | 67.2 | 47.4 |
| 3 0 1 | 3.1690 | 28.14 | 2 | 156.2 | 8.2 | 40.1 | 16.8 |
| 0 3 3 | 3.1527 | 28.28 | 2 | 210.1 | 14.7 | 29.6 | 9.1 |
| 2 −1 2 | 3.1295 | 28.50 | 2 | 139.5 | 6.4 | 36.4 | 13.4 |
| 1 3 3 | 3.1270 | 28.52 | 2 | 170.2 | 9.5 | 1.3 | 0.0 |
| 2 2 3 | 3.1149 | 28.64 | 2 | 170.8 | 9.4 | 29.6 | 8.8 |
| 3 1 0 | 3.0976 | 28.80 | 2 | 172.7 | 9.5 | 28.0 | 7.8 |
| 3 1 2 | 2.9775 | 29.99 | 2 | 186.4 | 10.2 | 29.8 | 8.2 |
| 0 2 −2 | 2.9619 | 30.15 | 2 | 395.8 | 45.4 | 49.5 | 22.4 |
| −3 1 1 | 2.9267 | 30.52 | 2 | 144.1 | 5.9 | 44.7 | 17.9 |
| 2 1 −2 | 2.9201 | 30.59 | 2 | 184.5 | 9.6 | 29.8 | 7.9 |
| 2 0 3 | 2.9088 | 30.71 | 2 | 252.7 | 17.8 | 19.9 | 3.5 |
| −1 3 3 | 2.8821 | 31.00 | 2 | 252.2 | 17.4 | 20.4 | 3.6 |
| 1 −2 2 | 2.8669 | 31.17 | 2 | 281.7 | 21.4 | 46.8 | 18.8 |
| 2 3 3 | 2.8241 | 31.66 | 2 | 57.6 | 0.9 | 30.0 | 7.5 |
| −2 3 1 | 2.8233 | 31.67 | 2 | 325.7 | 27.7 | 51.2 | 21.9 |
| 0 3 −1 | 2.8231 | 31.67 | 2 | 169.9 | 7.5 | 30.3 | 7.7 |
| 1 2 −2 | 2.7978 | 31.96 | 2 | 178.6 | 8.2 | 32.7 | 8.7 |
| 2 3 0 | 2.7949 | 32.00 | 2 | 216.4 | 11.9 | 19.5 | 3.1 |
| 0 2 4 | 2.7882 | 32.08 | 2 | 199.0 | 10.0 | 20.6 | 3.5 |
| 1 2 4 | 2.7866 | 32.09 | 2 | 127.8 | 4.1 | 41.7 | 14.1 |
| 3 1 −1 | 2.7781 | 32.20 | 2 | 163.2 | 6.7 | 32.4 | 8.5 |
| 0 4 2 | 2.7781 | 32.20 | 2 | 275.7 | 19.1 | 20.7 | 3.4 |
| −2 1 3 | 2.7638 | 32.37 | 2 | 242.2 | 14.6 | 54.4 | 23.6 |
| 1 4 2 | 2.7445 | 32.60 | 2 | 166.1 | 6.8 | 52.9 | 22.1 |
| −2 3 2 | 2.7353 | 32.71 | 2 | 203.8 | 10.1 | 26.1 | 5.3 |
| 1 1 4 | 2.7289 | 32.79 | 2 | 289.4 | 20.3 | 50.4 | 19.8 |
| 1 −3 1 | 2.7099 | 33.03 | 2 | 167.3 | 6.7 | 12.2 | 1.2 |
| 1 3 −1 | 2.7094 | 33.03 | 2 | 69.9 | 1.2 | 44.9 | 15.5 |
| 1 4 1 | 2.6724 | 33.51 | 2 | 233.2 | 12.6 | 12.6 | 1.2 |
| −3 2 1 | 2.6706 | 33.53 | 2 | 212.0 | 10.4 | 41.9 | 13.2 |
| 3 −2 0 | 2.6647 | 33.61 | 2 | 94.0 | 2.0 | 30.0 | 6.7 |
| −3 1 2 | 2.6303 | 34.06 | 2 | 272.0 | 16.5 | 26.7 | 5.2 |
| −1 4 2 | 2.6008 | 34.46 | 2 | 82.6 | 1.5 | 31.5 | 7.1 |
| 2 2 4 | 2.5788 | 34.76 | 2 | 175.0 | 6.5 | 42.6 | 12.7 |
| 2 −1 3 | 2.5349 | 35.38 | 2 | 180.6 | 6.7 | 9.0 | 0.5 |
| 0 0 4 | 2.5152 | 35.67 | 2 | 230.8 | 10.7 | 25.2 | 4.2 |
| 0 4 0 | 2.5053 | 35.81 | 2 | 202.0 | 8.1 | 23.3 | 3.6 |
| 1 0 4 | 2.5022 | 35.86 | 2 | 173.6 | 6.0 | 36.2 | 8.7 |
| −2 3 3 | 2.4874 | 36.08 | 2 | 205.7 | 8.3 | 30.6 | 6.1 |
| 2 3 4 | 2.4692 | 36.36 | 2 | 260.2 | 13.1 | 26.0 | 4.4 |
| 3 0 3 | 2.4619 | 36.47 | 2 | 238.7 | 10.9 | 15.5 | 1.5 |
| 2 4 1 | 2.4476 | 36.69 | 2 | 170.8 | 5.5 | 43.5 | 12.0 |
| 4 1 1 | 2.4206 | 37.11 | 2 | 97.5 | 1.8 | 39.9 | 9.9 |
| 3 3 0 | 2.3610 | 38.08 | 2 | 262.1 | 12.0 | 11.7 | 0.8 |
| −3 3 1 | 2.3339 | 38.54 | 2 | 126.5 | 2.7 | 54.1 | 17.0 |
| −3 1 3 | 2.2816 | 39.46 | 2 | 68.2 | 0.7 | 47.6 | 12.6 |
| 3 2 4 | 2.2739 | 39.60 | 2 | 210.9 | 7.1 | 30.7 | 5.2 |
| −4 1 1 | 2.2655 | 39.75 | 2 | 201.2 | 6.4 | 38.3 | 8.1 |
| −3 2 3 | 2.2460 | 40.12 | 2 | 174.6 | 4.7 | 39.4 | 8.4 |
| −1 4 4 | 2.2268 | 40.48 | 2 | 219.7 | 7.4 | 22.0 | 2.6 |
| −4 2 1 | 2.1367 | 42.26 | 2 | 117.7 | 1.9 | 37.2 | 6.8 |
| 1 5 1 | 2.1309 | 42.38 | 2 | 96.1 | 1.3 | 39.7 | 7.7 |
| 3 3 −1 | 2.1221 | 42.57 | 2 | 242.0 | 8.0 | 31.3 | 4.8 |
| 4 −1 2 | 2.1167 | 42.68 | 2 | 165.9 | 3.7 | 39.4 | 7.5 |
| −3 3 3 | 2.1115 | 42.79 | 2 | 139.7 | 2.6 | 37.9 | 6.9 |
| 4 3 1 | 2.0988 | 43.06 | 2 | 50.7 | 0.3 | 39.8 | 7.6 |
| 2 2 −3 | 2.0663 | 43.78 | 2 | 148.3 | 2.8 | 40.2 | 7.5 |
| 4 2 −1 | 2.0341 | 44.51 | 2 | 186.6 | 4.3 | 44.9 | 9.1 |
| 0 0 5 | 2.0121 | 45.02 | 2 | 214.9 | 5.5 | 45.8 | 9.3 |
| 2 4 5 | 2.0108 | 45.05 | 2 | 297.8 | 10.6 | 37.3 | 6.1 |
| 0 5 0 | 2.0042 | 45.21 | 2 | 241.8 | 7.0 | 47.2 | 9.8 |
| −2 5 2 | 1.9561 | 46.38 | 2 | 311.4 | 10.9 | 48.6 | 9.9 |
| 3 3 5 | 1.9520 | 46.48 | 2 | 171.1 | 3.3 | 51.4 | 11.0 |
| 5 0 1 | 1.9367 | 46.87 | 2 | 275.6 | 8.3 | 57.3 | 13.5 |
| 2 0 5 | 1.9346 | 46.93 | 2 | 178.1 | 3.5 | 48.8 | 9.8 |
| 5 0 0 | 1.9314 | 47.01 | 2 | 176.0 | 3.4 | 40.4 | 6.7 |
| −2 2 5 | 1.9287 | 47.08 | 2 | 294.1 | 9.4 | 72.0 | 21.2 |
| 4 −3 0 | 1.9239 | 47.21 | 2 | 297.1 | 9.5 | 48.0 | 9.3 |
| −2 5 1 | 1.9229 | 47.23 | 2 | 119.4 | 1.5 | 65.4 | 17.3 |
| 1 3 −3 | 1.9183 | 47.35 | 2 | 253.2 | 6.9 | 24.7 | 2.5 |
| 4 −1 3 | 1.9168 | 47.39 | 2 | 328.6 | 11.5 | 39.2 | 6.2 |
| 3 5 3 | 1.9146 | 47.45 | 2 | 356.1 | 13.5 | 70.1 | 19.8 |
| 3 5 2 | 1.9121 | 47.51 | 2 | 141.4 | 2.1 | 47.6 | 9.1 |
| 3 −1 4 | 1.9098 | 47.57 | 2 | 184.4 | 3.6 | 47.7 | 9.1 |
| 1 −4 2 | 1.8990 | 47.86 | 2 | 189.5 | 3.8 | 45.2 | 8.1 |
| 0 5 5 | 1.8916 | 48.06 | 2 | 301.6 | 9.4 | 51.6 | 10.5 |
| −2 1 5 | 1.8873 | 48.18 | 2 | 107.6 | 1.2 | 62.0 | 15.1 |
| 5 0 2 | 1.8735 | 48.55 | 2 | 211.4 | 4.5 | 43.8 | 7.4 |
| 1 2 6 | 1.8660 | 48.76 | 2 | 194.7 | 3.8 | 59.3 | 13.5 |
| 4 0 −3 | 1.8642 | 48.81 | 2 | 214.3 | 4.6 | 44.0 | 7.4 |
| 0 3 6 | 1.8588 | 48.96 | 2 | 312.2 | 9.7 | 56.3 | 12.1 |
| 1 6 3 | 1.8539 | 49.10 | 2 | 252.3 | 6.3 | 45.4 | 7.8 |
| 2 −2 4 | 1.8415 | 49.46 | 2 | 248.4 | 6.0 | 61.3 | 14.1 |
| 2 −5 0 | 1.8278 | 49.85 | 2 | 195.9 | 3.7 | 43.6 | 7.0 |
| 0 1 −5 | 1.8250 | 49.93 | 2 | 214.4 | 4.4 | 57.1 | 12.1 |
| 5 2 0 | 1.8245 | 49.95 | 2 | 246.2 | 5.7 | 52.4 | 10.1 |
| 0 5 −1 | 1.8193 | 50.10 | 2 | 85.3 | 0.7 | 42.5 | 6.7 |
| 3 −4 1 | 1.8181 | 50.13 | 2 | 217.0 | 4.4 | 44.9 | 7.4 |
| −4 3 3 | 1.8007 | 50.65 | 2 | 225.6 | 4.7 | 47.8 | 8.2 |
| 5 3 2 | 1.7922 | 50.91 | 2 | 154.0 | 2.2 | 49.0 | 8.6 |
| 1 5 −1 | 1.7921 | 50.91 | 2 | 161.0 | 2.4 | 59.9 | 12.8 |
| −3 4 4 | 1.7914 | 50.93 | 2 | 285.2 | 7.4 | 61.4 | 13.5 |
| −1 6 2 | 1.7850 | 51.13 | 2 | 228.4 | 4.7 | 74.7 | 19.8 |
| 4 2 5 | 1.7667 | 51.70 | 2 | 329.4 | 9.5 | 67.4 | 15.8 |
| 1 1 −5 | 1.7634 | 51.80 | 2 | 206.4 | 3.7 | 76.6 | 20.4 |
| 5 3 3 | 1.7585 | 51.96 | 2 | 359.2 | 11.2 | 85.3 | 25.2 |
| 4 5 2 | 1.7142 | 53.40 | 2 | 191.1 | 3.0 | 47.8 | 7.6 |
| −5 2 2 | 1.7075 | 53.63 | 2 | 262.6 | 5.6 | 53.8 | 9.5 |
| 2 −5 1 | 1.6953 | 54.05 | 2 | 196.8 | 3.1 | 49.1 | 7.8 |
| 2 5 6 | 1.6831 | 54.47 | 2 | 205.2 | 3.3 | 52.3 | 8.8 |
| 3 −4 2 | 1.6667 | 55.05 | 2 | 239.2 | 4.3 | 49.2 | 7.6 |
| 1 6 0 | 1.6559 | 55.45 | 2 | 219.5 | 3.6 | 60.8 | 11.5 |
| 1 −6 0 | 1.6358 | 56.18 | 2 | 182.4 | 2.4 | 77.7 | 18.4 |

### Limits

As a test, six supercells were drawn from the harmonic phonons' own distribution of displacements, with zero-point motion. This is the rms force that the harmonic constants miss in them, as a share of the whole, at the first of 100, 300 and 600 K where it passes 40%. A large share need not shift an element's mean frequency much.

| T (K) | All atoms of S57 | H | Sc | Fe | Co | Ga | Cs |
| --- | --- | --- | --- | --- | --- | --- | --- |
| 100 | 35% | 34% | 40% | 32% | 38% | 34% | 44% |
| 300 | 44% | 43% | 47% | 39% | 48% | 42% | 49% |

Texture, absorption, anomalous scattering and diffuse scattering are left out. No thermal expansion could be calculated for S57, so its cell is the static one, and a warm sample's lines would shift. The neutron pattern is the nuclei's alone, with no magnetic lines. In S57 44% of the rms force at 300 K isn't harmonic, so its values at that temperature and above are rough. For Cs in S57 44% of the rms force isn't harmonic at 100 K, so that element's motion is rough from there. No separate long-range electric term is added to the phonons, so the splitting of longitudinal from transverse optical modes is missing at Γ and rough near it. Ordinary hydrogen gives neutrons a large incoherent background, and the deuteride's strengths would differ. Fluorescence from Co and Fe would raise the background at this wavelength (copper Kα₁).

## Local structure and the atoms' vibrations of polymorph S57

The phonons here are calculated in the learned interatomic potential that was used for the structure search.

Total scattering and X-ray absorption fine structure see distances between atoms, blurred by vibration. Neighbours tend to move together, so the blur is less than their separate motions would give. For two atoms joined by the unit vector d, the mean square relative displacement is σ² = d·U₁·d + d·U₂·d − 2⟨(d·u₁)(d·u₂)⟩, where U is an atom's own mean square displacement and the last term is summed over all the phonons with their phases.

### Polymorph S57

The phonons are the learned potential's, from a supercell of 288 atoms and a mesh of 8×6×6 wave vectors. Distances are those of its static structure, with no thermal expansion.

#### Near contacts

Each row is a set of contacts that symmetry makes equal, in the first shell of its two elements. Two elements are listed if their shortest distance is within 1.25 times the larger of their nearest-neighbour distances. A shell ends at the widest gap in their distances that begins within 1.35 times the shortest. σ² is in Å². The last column is the share of the two atoms' separate motion at 300 K that their moving together removes.

| Pair | Length (Å) | In the primitive cell | σ² at 20 K | σ² at 100 K | σ² at 200 K | σ² at 300 K | σ² at 450 K | σ² at 600 K | Correlation |
| --- | --- | --- | --- | --- | --- | --- | --- | --- | --- |
| Sc–H | 2.005 | 1 | 0.0151 | 0.0153 | 0.0157 | 0.0162 | 0.0175 | 0.0194 | 70% |
| Sc–H | 2.054 | 1 | 0.0174 | 0.0175 | 0.0176 | 0.0181 | 0.0196 | 0.0219 | 67% |
| Sc–H | 2.065 | 1 | 0.0185 | 0.0186 | 0.0188 | 0.0194 | 0.0212 | 0.0240 | 66% |
| Sc–H | 2.079 | 1 | 0.0175 | 0.0176 | 0.0179 | 0.0185 | 0.0201 | 0.0226 | 65% |
| Sc–H | 2.097 | 1 | 0.0184 | 0.0185 | 0.0187 | 0.0193 | 0.0212 | 0.0239 | 67% |
| Sc–H | 2.139 | 1 | 0.0221 | 0.0223 | 0.0233 | 0.0253 | 0.0297 | 0.0351 | 58% |
| Sc–H | 2.167 | 1 | 0.0198 | 0.0202 | 0.0212 | 0.0227 | 0.0261 | 0.0305 | 61% |
| Sc–H | 2.279 | 1 | 0.0264 | 0.0269 | 0.0287 | 0.0321 | 0.0392 | 0.0476 | 52% |
| Fe–H | 1.563 | 1 | 0.0098 | 0.0099 | 0.0099 | 0.0099 | 0.0101 | 0.0104 | 79% |
| Fe–H | 1.589 | 1 | 0.0102 | 0.0103 | 0.0103 | 0.0104 | 0.0105 | 0.0109 | 87% |
| Fe–H | 1.623 | 1 | 0.0114 | 0.0115 | 0.0115 | 0.0116 | 0.0119 | 0.0126 | 81% |
| Fe–H | 1.623 | 1 | 0.0108 | 0.0109 | 0.0109 | 0.0109 | 0.0112 | 0.0116 | 81% |
| Fe–H | 1.626 | 1 | 0.0115 | 0.0115 | 0.0116 | 0.0116 | 0.0119 | 0.0125 | 85% |
| Fe–H | 1.640 | 1 | 0.0113 | 0.0113 | 0.0113 | 0.0114 | 0.0116 | 0.0121 | 77% |
| Co–H | 1.555 | 1 | 0.0102 | 0.0102 | 0.0103 | 0.0103 | 0.0105 | 0.0109 | 84% |
| Co–H | 1.559 | 1 | 0.0103 | 0.0103 | 0.0104 | 0.0105 | 0.0107 | 0.0111 | 79% |
| Co–H | 1.577 | 1 | 0.0111 | 0.0111 | 0.0111 | 0.0112 | 0.0114 | 0.0118 | 84% |
| Co–H | 1.589 | 1 | 0.0113 | 0.0113 | 0.0114 | 0.0114 | 0.0117 | 0.0122 | 78% |
| Co–H | 1.590 | 1 | 0.0114 | 0.0114 | 0.0114 | 0.0115 | 0.0117 | 0.0122 | 83% |
| Co–H | 1.596 | 1 | 0.0117 | 0.0117 | 0.0117 | 0.0118 | 0.0121 | 0.0126 | 83% |
| Ga–H | 1.578 | 1 | 0.0090 | 0.0090 | 0.0091 | 0.0091 | 0.0092 | 0.0094 | 87% |
| Ga–H | 1.588 | 1 | 0.0093 | 0.0093 | 0.0093 | 0.0094 | 0.0095 | 0.0097 | 87% |
| Ga–H | 1.593 | 1 | 0.0095 | 0.0095 | 0.0095 | 0.0095 | 0.0096 | 0.0099 | 90% |
| Ga–H | 1.603 | 1 | 0.0098 | 0.0098 | 0.0098 | 0.0098 | 0.0099 | 0.0102 | 89% |
| Cs–H | 2.805 | 1 | 0.0209 | 0.0222 | 0.0246 | 0.0277 | 0.0337 | 0.0406 | 59% |
| Cs–H | 2.826 | 1 | 0.0217 | 0.0237 | 0.0274 | 0.0324 | 0.0411 | 0.0508 | 55% |
| Cs–H | 2.835 | 1 | 0.0214 | 0.0230 | 0.0261 | 0.0298 | 0.0367 | 0.0446 | 61% |
| Cs–H | 2.844 | 1 | 0.0246 | 0.0262 | 0.0289 | 0.0327 | 0.0402 | 0.0490 | 64% |
| Cs–H | 2.848 | 1 | 0.0270 | 0.0287 | 0.0327 | 0.0385 | 0.0492 | 0.0611 | 67% |
| Cs–H | 2.848 | 1 | 0.0230 | 0.0247 | 0.0274 | 0.0310 | 0.0379 | 0.0460 | 69% |
| Cs–H | 2.850 | 1 | 0.0224 | 0.0245 | 0.0281 | 0.0326 | 0.0407 | 0.0499 | 61% |
| Cs–H | 2.857 | 1 | 0.0192 | 0.0240 | 0.0312 | 0.0391 | 0.0518 | 0.0653 | 58% |
| Cs–H | 2.872 | 1 | 0.0206 | 0.0257 | 0.0333 | 0.0415 | 0.0548 | 0.0689 | 58% |
| Cs–H | 2.877 | 1 | 0.0156 | 0.0199 | 0.0267 | 0.0339 | 0.0452 | 0.0569 | 51% |
| Cs–H | 2.885 | 1 | 0.0263 | 0.0282 | 0.0323 | 0.0380 | 0.0483 | 0.0599 | 60% |
| Cs–H | 2.888 | 1 | 0.0186 | 0.0220 | 0.0282 | 0.0355 | 0.0472 | 0.0595 | 58% |
| Cs–H | 2.888 | 1 | 0.0250 | 0.0280 | 0.0336 | 0.0405 | 0.0524 | 0.0654 | 57% |
| Cs–H | 2.893 | 1 | 0.0230 | 0.0256 | 0.0300 | 0.0354 | 0.0448 | 0.0554 | 61% |
| Cs–H | 2.898 | 1 | 0.0248 | 0.0265 | 0.0298 | 0.0343 | 0.0429 | 0.0526 | 54% |
| Cs–H | 2.903 | 1 | 0.0248 | 0.0265 | 0.0299 | 0.0346 | 0.0434 | 0.0534 | 56% |
| Cs–H | 2.907 | 1 | 0.0240 | 0.0258 | 0.0292 | 0.0337 | 0.0420 | 0.0514 | 57% |
| Cs–H | 2.917 | 1 | 0.0251 | 0.0274 | 0.0319 | 0.0377 | 0.0481 | 0.0597 | 55% |
| Cs–H | 2.923 | 1 | 0.0291 | 0.0317 | 0.0373 | 0.0448 | 0.0582 | 0.0730 | 56% |
| Cs–H | 2.925 | 1 | 0.0238 | 0.0266 | 0.0312 | 0.0366 | 0.0463 | 0.0572 | 63% |
| Cs–H | 2.930 | 1 | 0.0273 | 0.0297 | 0.0346 | 0.0411 | 0.0529 | 0.0660 | 60% |
| Cs–H | 2.935 | 1 | 0.0208 | 0.0229 | 0.0266 | 0.0310 | 0.0386 | 0.0472 | 51% |
| Cs–H | 2.944 | 1 | 0.0279 | 0.0298 | 0.0341 | 0.0402 | 0.0514 | 0.0639 | 66% |
| Cs–H | 2.951 | 1 | 0.0293 | 0.0306 | 0.0336 | 0.0386 | 0.0486 | 0.0600 | 61% |
| Cs–H | 2.953 | 1 | 0.0243 | 0.0293 | 0.0371 | 0.0460 | 0.0609 | 0.0768 | 57% |
| Cs–H | 2.956 | 1 | 0.0256 | 0.0279 | 0.0325 | 0.0384 | 0.0491 | 0.0609 | 49% |
| Cs–H | 2.956 | 1 | 0.0257 | 0.0285 | 0.0336 | 0.0400 | 0.0515 | 0.0641 | 43% |
| Cs–H | 2.969 | 1 | 0.0275 | 0.0293 | 0.0327 | 0.0376 | 0.0473 | 0.0583 | 55% |
| Cs–H | 2.973 | 1 | 0.0291 | 0.0306 | 0.0337 | 0.0388 | 0.0487 | 0.0602 | 65% |
| Cs–H | 2.974 | 1 | 0.0285 | 0.0302 | 0.0335 | 0.0386 | 0.0486 | 0.0600 | 55% |
| Cs–H | 2.979 | 1 | 0.0262 | 0.0280 | 0.0314 | 0.0363 | 0.0456 | 0.0561 | 48% |
| Cs–H | 2.985 | 1 | 0.0306 | 0.0332 | 0.0392 | 0.0474 | 0.0620 | 0.0780 | 45% |
| Cs–H | 2.988 | 1 | 0.0262 | 0.0299 | 0.0364 | 0.0441 | 0.0576 | 0.0722 | 59% |
| Cs–H | 2.994 | 1 | 0.0329 | 0.0345 | 0.0388 | 0.0459 | 0.0592 | 0.0741 | 51% |
| Cs–H | 2.997 | 1 | 0.0286 | 0.0313 | 0.0359 | 0.0423 | 0.0542 | 0.0675 | 53% |
| Cs–H | 2.998 | 1 | 0.0147 | 0.0210 | 0.0311 | 0.0415 | 0.0574 | 0.0735 | 46% |
| Cs–H | 2.999 | 1 | 0.0295 | 0.0334 | 0.0397 | 0.0478 | 0.0624 | 0.0784 | 56% |
| Cs–H | 3.001 | 1 | 0.0274 | 0.0295 | 0.0341 | 0.0403 | 0.0516 | 0.0641 | 48% |
| Cs–H | 3.004 | 1 | 0.0251 | 0.0282 | 0.0335 | 0.0399 | 0.0512 | 0.0637 | 49% |
| Cs–H | 3.010 | 1 | 0.0279 | 0.0306 | 0.0352 | 0.0414 | 0.0528 | 0.0657 | 54% |
| Cs–H | 3.017 | 1 | 0.0268 | 0.0287 | 0.0327 | 0.0382 | 0.0484 | 0.0599 | 46% |
| Cs–H | 3.019 | 1 | 0.0301 | 0.0318 | 0.0353 | 0.0410 | 0.0520 | 0.0645 | 50% |
| Cs–H | 3.020 | 1 | 0.0294 | 0.0323 | 0.0385 | 0.0466 | 0.0610 | 0.0766 | 51% |
| Cs–H | 3.022 | 1 | 0.0313 | 0.0335 | 0.0380 | 0.0447 | 0.0575 | 0.0719 | 51% |
| Cs–H | 3.033 | 1 | 0.0272 | 0.0299 | 0.0352 | 0.0420 | 0.0543 | 0.0678 | 41% |
| Cs–H | 3.035 | 1 | 0.0292 | 0.0324 | 0.0387 | 0.0471 | 0.0617 | 0.0776 | 41% |
| Cs–H | 3.040 | 1 | 0.0341 | 0.0357 | 0.0400 | 0.0472 | 0.0611 | 0.0765 | 52% |
| Cs–H | 3.040 | 1 | 0.0301 | 0.0332 | 0.0388 | 0.0464 | 0.0603 | 0.0756 | 47% |
| Cs–H | 3.040 | 1 | 0.0333 | 0.0378 | 0.0474 | 0.0594 | 0.0799 | 0.1019 | 53% |
| Cs–H | 3.040 | 1 | 0.0290 | 0.0322 | 0.0376 | 0.0448 | 0.0578 | 0.0724 | 45% |
| Cs–H | 3.041 | 1 | 0.0330 | 0.0362 | 0.0445 | 0.0554 | 0.0741 | 0.0943 | 50% |
| Cs–H | 3.041 | 1 | 0.0322 | 0.0342 | 0.0387 | 0.0457 | 0.0590 | 0.0738 | 57% |
| Cs–H | 3.050 | 1 | 0.0260 | 0.0294 | 0.0348 | 0.0414 | 0.0532 | 0.0663 | 45% |
| Cs–H | 3.054 | 1 | 0.0331 | 0.0359 | 0.0422 | 0.0511 | 0.0672 | 0.0848 | 48% |
| Cs–H | 3.056 | 1 | 0.0292 | 0.0327 | 0.0395 | 0.0481 | 0.0632 | 0.0796 | 46% |
| Cs–H | 3.065 | 1 | 0.0369 | 0.0396 | 0.0465 | 0.0568 | 0.0753 | 0.0955 | 76% |
| Cs–H | 3.069 | 1 | 0.0274 | 0.0312 | 0.0376 | 0.0454 | 0.0592 | 0.0743 | 39% |
| Cs–H | 3.070 | 1 | 0.0266 | 0.0314 | 0.0393 | 0.0485 | 0.0641 | 0.0809 | 40% |
| Cs–H | 3.070 | 1 | 0.0310 | 0.0337 | 0.0389 | 0.0462 | 0.0598 | 0.0750 | 44% |
| Cs–H | 3.078 | 1 | 0.0294 | 0.0343 | 0.0420 | 0.0515 | 0.0680 | 0.0859 | 46% |
| Cs–H | 3.078 | 1 | 0.0270 | 0.0314 | 0.0389 | 0.0478 | 0.0630 | 0.0795 | 45% |
| Cs–H | 3.082 | 1 | 0.0297 | 0.0337 | 0.0412 | 0.0507 | 0.0672 | 0.0850 | 46% |
| Cs–H | 3.083 | 1 | 0.0304 | 0.0340 | 0.0402 | 0.0484 | 0.0633 | 0.0796 | 40% |
| Cs–H | 3.086 | 1 | 0.0321 | 0.0346 | 0.0398 | 0.0473 | 0.0614 | 0.0770 | 41% |
| Cs–H | 3.087 | 1 | 0.0399 | 0.0427 | 0.0503 | 0.0619 | 0.0828 | 0.1054 | 56% |
| Cs–H | 3.091 | 1 | 0.0280 | 0.0320 | 0.0392 | 0.0480 | 0.0632 | 0.0797 | 43% |
| Cs–H | 3.096 | 1 | 0.0293 | 0.0336 | 0.0411 | 0.0503 | 0.0664 | 0.0838 | 38% |
| Cs–H | 3.097 | 1 | 0.0304 | 0.0352 | 0.0433 | 0.0534 | 0.0709 | 0.0898 | 46% |
| Cs–H | 3.104 | 1 | 0.0302 | 0.0337 | 0.0406 | 0.0493 | 0.0648 | 0.0817 | 38% |
| Cs–H | 3.106 | 1 | 0.0305 | 0.0348 | 0.0425 | 0.0522 | 0.0691 | 0.0875 | 38% |
| Cs–H | 3.115 | 1 | 0.0344 | 0.0409 | 0.0519 | 0.0655 | 0.0886 | 0.1133 | 38% |
| Cs–H | 3.117 | 1 | 0.0296 | 0.0329 | 0.0398 | 0.0485 | 0.0637 | 0.0803 | 42% |
| Cs–H | 3.129 | 1 | 0.0320 | 0.0347 | 0.0418 | 0.0514 | 0.0681 | 0.0862 | 43% |
| Cs–H | 3.130 | 1 | 0.0328 | 0.0374 | 0.0453 | 0.0556 | 0.0738 | 0.0935 | 40% |
| Cs–H | 3.131 | 1 | 0.0334 | 0.0377 | 0.0453 | 0.0554 | 0.0735 | 0.0932 | 39% |
| Cs–H | 3.131 | 1 | 0.0307 | 0.0379 | 0.0491 | 0.0623 | 0.0842 | 0.1076 | 46% |
| Cs–H | 3.135 | 1 | 0.0208 | 0.0262 | 0.0346 | 0.0434 | 0.0575 | 0.0725 | 38% |
| Cs–H | 3.140 | 1 | 0.0319 | 0.0360 | 0.0436 | 0.0535 | 0.0709 | 0.0897 | 41% |
| Cs–H | 3.144 | 1 | 0.0303 | 0.0355 | 0.0449 | 0.0562 | 0.0754 | 0.0958 | 36% |
| Cs–H | 3.144 | 1 | 0.0279 | 0.0331 | 0.0415 | 0.0513 | 0.0681 | 0.0861 | 36% |
| Cs–H | 3.152 | 1 | 0.0389 | 0.0442 | 0.0574 | 0.0740 | 0.1018 | 0.1309 | 52% |
| Cs–H | 3.155 | 1 | 0.0335 | 0.0371 | 0.0438 | 0.0532 | 0.0701 | 0.0886 | 37% |
| Cs–H | 3.158 | 1 | 0.0293 | 0.0374 | 0.0500 | 0.0642 | 0.0876 | 0.1122 | 29% |
| Cs–H | 3.162 | 1 | 0.0330 | 0.0361 | 0.0440 | 0.0546 | 0.0728 | 0.0924 | 41% |
| Cs–H | 3.175 | 1 | 0.0345 | 0.0385 | 0.0469 | 0.0580 | 0.0774 | 0.0984 | 35% |
| Cs–H | 3.184 | 1 | 0.0437 | 0.0468 | 0.0560 | 0.0700 | 0.0948 | 0.1214 | 42% |
| Cs–H | 3.188 | 1 | 0.0385 | 0.0429 | 0.0552 | 0.0710 | 0.0972 | 0.1249 | 39% |
| Cs–H | 3.198 | 1 | 0.0340 | 0.0379 | 0.0469 | 0.0586 | 0.0786 | 0.1001 | 42% |
| Cs–H | 3.198 | 1 | 0.0388 | 0.0432 | 0.0525 | 0.0655 | 0.0882 | 0.1127 | 43% |
| Cs–H | 3.201 | 1 | 0.0319 | 0.0364 | 0.0441 | 0.0540 | 0.0715 | 0.0906 | 29% |
| Cs–H | 3.205 | 1 | 0.0171 | 0.0262 | 0.0397 | 0.0536 | 0.0747 | 0.0962 | 31% |
| Cs–H | 3.217 | 1 | 0.0357 | 0.0402 | 0.0510 | 0.0649 | 0.0881 | 0.1128 | 33% |
| Cs–H | 3.221 | 1 | 0.0341 | 0.0397 | 0.0511 | 0.0651 | 0.0886 | 0.1134 | 35% |
| Cs–H | 3.222 | 1 | 0.0335 | 0.0380 | 0.0477 | 0.0600 | 0.0809 | 0.1032 | 40% |
| Cs–H | 3.223 | 1 | 0.0353 | 0.0394 | 0.0495 | 0.0626 | 0.0847 | 0.1082 | 41% |
| Cs–H | 3.225 | 1 | 0.0329 | 0.0412 | 0.0546 | 0.0703 | 0.0961 | 0.1234 | 28% |
| Cs–H | 3.227 | 1 | 0.0312 | 0.0404 | 0.0548 | 0.0710 | 0.0976 | 0.1256 | 22% |
| Cs–H | 3.229 | 1 | 0.0380 | 0.0418 | 0.0501 | 0.0621 | 0.0832 | 0.1059 | 36% |
| Cs–H | 3.237 | 1 | 0.0178 | 0.0293 | 0.0459 | 0.0629 | 0.0888 | 0.1150 | 16% |
| Cs–H | 3.239 | 1 | 0.0348 | 0.0413 | 0.0529 | 0.0672 | 0.0912 | 0.1168 | 26% |
| Cs–H | 3.242 | 1 | 0.0417 | 0.0474 | 0.0601 | 0.0769 | 0.1053 | 0.1355 | 35% |
| Cs–H | 3.260 | 1 | 0.0407 | 0.0473 | 0.0599 | 0.0764 | 0.1046 | 0.1345 | 31% |
| Cs–H | 3.270 | 1 | 0.0503 | 0.0577 | 0.0752 | 0.0983 | 0.1370 | 0.1777 | 31% |
| Cs–H | 3.289 | 1 | 0.0347 | 0.0409 | 0.0528 | 0.0673 | 0.0917 | 0.1176 | 36% |
| Cs–H | 3.299 | 1 | 0.0402 | 0.0482 | 0.0654 | 0.0861 | 0.1198 | 0.1550 | 37% |
| Cs–H | 3.311 | 1 | 0.0251 | 0.0404 | 0.0636 | 0.0882 | 0.1260 | 0.1644 | 17% |
| Cs–H | 3.329 | 1 | 0.0492 | 0.0643 | 0.0907 | 0.1221 | 0.1730 | 0.2256 | 15% |
| Cs–H | 3.347 | 1 | 0.0239 | 0.0452 | 0.0744 | 0.1042 | 0.1498 | 0.1959 | 8% |
| Cs–H | 3.349 | 1 | 0.0267 | 0.0442 | 0.0684 | 0.0939 | 0.1333 | 0.1737 | 11% |
| Cs–H | 3.356 | 1 | 0.0438 | 0.0514 | 0.0664 | 0.0858 | 0.1184 | 0.1529 | 28% |
| Cs–H | 3.372 | 1 | 0.0381 | 0.0486 | 0.0653 | 0.0850 | 0.1177 | 0.1520 | 12% |
| Cs–H | 3.388 | 1 | 0.0480 | 0.0618 | 0.0898 | 0.1221 | 0.1736 | 0.2267 | 32% |
| Cs–H | 3.400 | 1 | 0.0396 | 0.0552 | 0.0791 | 0.1060 | 0.1494 | 0.1943 | 12% |
| Cs–H | 3.408 | 1 | 0.0180 | 0.0292 | 0.0453 | 0.0618 | 0.0870 | 0.1126 | 11% |
| Cs–H | 3.421 | 1 | 0.0293 | 0.0368 | 0.0487 | 0.0623 | 0.0845 | 0.1081 | 29% |
| Cs–Fe | 3.452 | 1 | 0.0035 | 0.0057 | 0.0099 | 0.0145 | 0.0214 | 0.0284 | 71% |
| Cs–Fe | 3.641 | 1 | 0.0039 | 0.0068 | 0.0123 | 0.0180 | 0.0267 | 0.0355 | 74% |
| Cs–Fe | 3.662 | 1 | 0.0039 | 0.0070 | 0.0126 | 0.0185 | 0.0275 | 0.0365 | 68% |
| Cs–Fe | 3.721 | 1 | 0.0040 | 0.0077 | 0.0140 | 0.0207 | 0.0307 | 0.0408 | 66% |
| Cs–Fe | 3.755 | 1 | 0.0043 | 0.0084 | 0.0153 | 0.0226 | 0.0336 | 0.0447 | 65% |
| Cs–Fe | 3.979 | 1 | 0.0047 | 0.0106 | 0.0197 | 0.0292 | 0.0435 | 0.0579 | 46% |
| Cs–Ga | 3.403 | 1 | 0.0034 | 0.0056 | 0.0100 | 0.0147 | 0.0218 | 0.0290 | 76% |
| Cs–Ga | 3.680 | 1 | 0.0049 | 0.0108 | 0.0204 | 0.0303 | 0.0452 | 0.0601 | 62% |
| Cs–Ga | 3.714 | 1 | 0.0046 | 0.0097 | 0.0180 | 0.0267 | 0.0398 | 0.0530 | 57% |
| Cs–Ga | 3.728 | 1 | 0.0042 | 0.0081 | 0.0150 | 0.0222 | 0.0330 | 0.0439 | 66% |
| Cs–Ga | 3.755 | 1 | 0.0041 | 0.0078 | 0.0143 | 0.0211 | 0.0313 | 0.0417 | 67% |

Where a shell is narrow, a measurement sees its thermal σ² and the static variance of its lengths added together. By kind, and split at any gap of over 0.2 Å, these are:

| Pair | Contacts in the primitive cell | Mean length (Å) | Static variance (Å²) | Thermal σ² at 20 K (Å²) | At 300 K | Range of lengths (Å) | Range of σ² at 300 K |
| --- | --- | --- | --- | --- | --- | --- | --- |
| Sc–H | 8 | 2.111 | 0.0062 | 0.0194 | 0.0214 | 2.005 to 2.279 | 0.0162 to 0.0321 |
| Fe–H | 6 | 1.611 | 0.0007 | 0.0109 | 0.0110 | 1.563 to 1.640 | 0.0099 to 0.0116 |
| Co–H | 6 | 1.578 | 0.0002 | 0.0110 | 0.0111 | 1.555 to 1.596 | 0.0103 to 0.0118 |
| Ga–H | 4 | 1.591 | 0.0001 | 0.0094 | 0.0095 | 1.578 to 1.603 | 0.0091 to 0.0098 |
| Cs–H | 115 | 3.080 | 0.0217 | 0.0298 | 0.0533 | 2.805 to 3.421 | 0.0277 to 0.1221 |
| Cs–Fe from 3.45 Å | 5 | 3.646 | 0.0111 | 0.0039 | 0.0188 | 3.452 to 3.755 | 0.0145 to 0.0226 |
| Cs–Fe from 3.98 Å | 1 | 3.979 | 0.0000 | 0.0047 | 0.0292 | 3.979 to 3.979 | 0.0292 to 0.0292 |
| Cs–Ga from 3.40 Å | 1 | 3.403 | 0.0000 | 0.0034 | 0.0147 | 3.403 to 3.403 | 0.0147 to 0.0147 |
| Cs–Ga from 3.68 Å | 4 | 3.719 | 0.0007 | 0.0044 | 0.0251 | 3.680 to 3.755 | 0.0211 to 0.0303 |

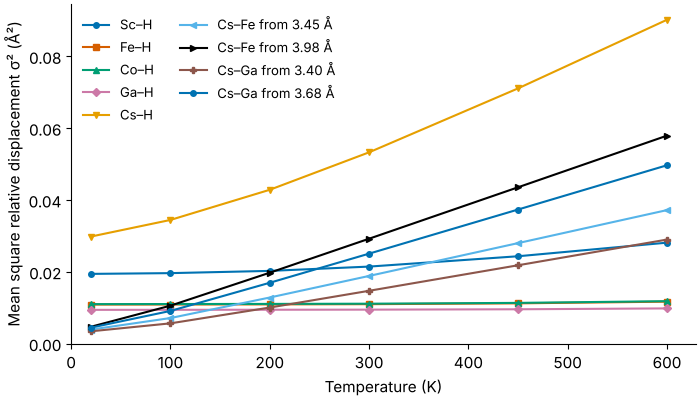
The mean σ² of each kind of near contact in S57. A stiff bond has a small value that rises slowly.

#### Pair distribution

Every pair within 13.5 Å adds a Gaussian of variance σ² at its distance. With ρᵢⱼ(r) the pairs of two elements per Å and per atom, each counted from both of its atoms, ρ the atoms per Å³ and w an element's weight, G(r) = Σ wᵢ·wⱼ·ρᵢⱼ(r)/(⟨w⟩²·r) − 4πr·ρ. Here ρ = 1/22.670. For X-rays w is taken as the atomic number. At 300 K, in 1/Å²:

| r (Å) | X-rays |
| --- | --- |
| 1.20 | −0.67 |
| 1.30 | −0.72 |
| 1.40 | −0.76 |
| 1.50 | −0.76 |
| 1.60 | −0.79 |
| 1.70 | −0.89 |
| 1.80 | −0.98 |
| 1.90 | −1.04 |
| 2.00 | −1.09 |
| 2.10 | −1.14 |
| 2.20 | −1.20 |
| 2.30 | −1.26 |
| 2.40 | −1.32 |
| 2.50 | −1.36 |
| 2.60 | −1.37 |
| 2.70 | −1.31 |
| 2.80 | −1.25 |
| 2.90 | −1.31 |
| 3.00 | −1.36 |
| 3.10 | −1.42 |
| 3.20 | −1.46 |
| 3.30 | −1.34 |
| 3.40 | −0.95 |
| 3.50 | −0.32 |
| 3.60 | 0.40 |
| 3.70 | 1.15 |
| 3.80 | 1.92 |
| 3.90 | 2.67 |
| 4.00 | 3.19 |
| 4.10 | 3.28 |
| 4.20 | 2.97 |
| 4.30 | 2.43 |
| 4.40 | 1.80 |
| 4.50 | 1.15 |
| 4.60 | 0.53 |
| 4.70 | 0.00 |
| 4.80 | −0.39 |
| 4.90 | −0.63 |
| 5.00 | −0.76 |
| 5.10 | −0.85 |
| 5.20 | −0.97 |
| 5.30 | −1.09 |
| 5.40 | −1.14 |
| 5.50 | −1.08 |
| 5.60 | −0.86 |
| 5.70 | −0.52 |
| 5.80 | −0.14 |
| 5.90 | 0.14 |
| 6.00 | 0.24 |
| 6.10 | 0.16 |
| 6.20 | −0.03 |
| 6.30 | −0.28 |
| 6.40 | −0.56 |
| 6.50 | −0.84 |
| 6.60 | −1.06 |
| 6.70 | −1.15 |
| 6.80 | −1.08 |
| 6.90 | −0.86 |
| 7.00 | −0.58 |
| 7.10 | −0.33 |
| 7.20 | −0.13 |
| 7.30 | 0.04 |
| 7.40 | 0.28 |
| 7.50 | 0.60 |
| 7.60 | 0.96 |
| 7.70 | 1.31 |
| 7.80 | 1.58 |
| 7.90 | 1.73 |
| 8.00 | 1.73 |

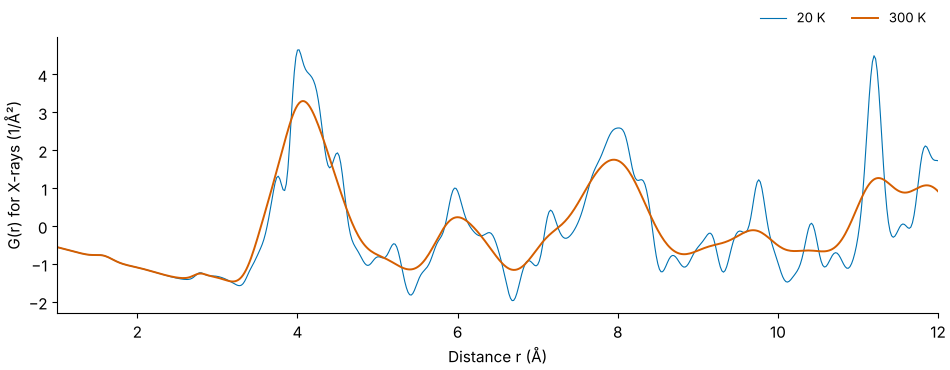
The reduced pair distribution function of S57 at 20 and 300 K, weighted for X-rays. The peaks' widths come from harmonic vibration alone, with no instrument's blur.

#### Kinetic energies and isotopes

An atom's kinetic energy K is half of its share of every mode's energy, and its mean force constant is its mass times its mean square angular frequency. K exceeds the classical 3kT/2 by an amount that, when hot, goes as the force constant over the mass, so among one element's sites the stiffest draws the heavy isotopes most. Modes too soft to count elsewhere are given their classical energy here. For a nominal isotope one unit heavier than the element's mean mass m, whether or not it has one, ln β = (K/kT − 3/2)/(m + 1), to first order in the mass. For the first site below at 300 K that is (97.591/25.852 − 1.5)/(1.01 + 1) = 1132.97×10⁻³. Between two phases at equilibrium the difference of their 1000 ln β is the vibrational part of the fractionation, per thousand. In the heaviest elements the nucleus's size matters more.

| Element | Atoms | Nearest neighbour (Å) | K at 20 K (meV) | K at 300 K | K at 600 K | Force constant (N/m) | 1000 ln β at 300 K | At 600 K |
| --- | --- | --- | --- | --- | --- | --- | --- | --- |
| H | 1 | 1.640 | 93.874 | 97.591 | 115.857 | 71 | 1132.97 | 368.92 |
| H | 1 | 1.578 | 95.701 | 101.641 | 121.377 | 87 | 1210.98 | 422.08 |
| H | 1 | 2.974 | 53.990 | 61.402 | 89.953 | 21 | 435.83 | 119.41 |
| H | 1 | 1.563 | 94.427 | 98.805 | 118.179 | 79 | 1156.34 | 391.28 |
| H | 1 | 3.010 | 47.364 | 56.956 | 87.410 | 16 | 350.18 | 94.91 |
| H | 1 | 1.589 | 98.021 | 101.659 | 119.577 | 80 | 1211.32 | 404.74 |
| H | 1 | 2.079 | 69.179 | 74.356 | 98.381 | 36 | 685.37 | 200.59 |
| H | 1 | 1.596 | 87.148 | 91.403 | 111.439 | 62 | 1013.76 | 326.36 |
| H | 1 | 1.593 | 92.273 | 98.393 | 118.478 | 80 | 1148.41 | 394.15 |
| H | 1 | 1.623 | 83.494 | 88.739 | 110.099 | 60 | 962.44 | 313.45 |
| H | 1 | 1.589 | 95.983 | 98.903 | 116.514 | 72 | 1158.24 | 375.24 |
| H | 1 | 2.054 | 72.252 | 76.728 | 99.838 | 38 | 731.06 | 214.62 |
| H | 1 | 1.555 | 98.599 | 101.903 | 119.613 | 80 | 1216.03 | 405.09 |
| H | 1 | 2.005 | 74.321 | 79.496 | 102.243 | 43 | 784.39 | 237.79 |
| H | 1 | 2.848 | 53.608 | 62.046 | 90.540 | 22 | 448.23 | 125.06 |
| H | 1 | 1.590 | 90.458 | 94.307 | 113.517 | 66 | 1069.70 | 346.37 |
| H | 1 | 2.951 | 49.643 | 58.592 | 88.367 | 18 | 381.69 | 104.13 |
| H | 1 | 1.559 | 92.209 | 96.799 | 116.350 | 74 | 1117.71 | 373.66 |
| H | 1 | 1.588 | 93.561 | 99.861 | 119.843 | 84 | 1176.70 | 407.31 |
| H | 1 | 1.623 | 88.226 | 93.040 | 113.337 | 67 | 1045.29 | 344.64 |
| H | 1 | 3.019 | 51.943 | 59.866 | 89.038 | 19 | 406.23 | 110.59 |
| H | 1 | 1.577 | 94.519 | 97.801 | 115.995 | 71 | 1137.01 | 370.25 |
| H | 1 | 1.626 | 88.314 | 92.391 | 112.189 | 64 | 1032.79 | 333.59 |
| H | 1 | 1.603 | 91.966 | 97.771 | 117.674 | 78 | 1136.42 | 386.42 |
| H | 1 | 2.844 | 58.809 | 65.079 | 92.169 | 24 | 506.65 | 140.75 |
| H | 1 | 3.065 | 37.294 | 50.888 | 83.994 | 11 | 233.28 | 62.01 |
| H | 1 | 2.097 | 64.092 | 70.298 | 95.796 | 31 | 607.20 | 175.69 |
| H | 1 | 2.065 | 74.335 | 78.264 | 100.699 | 40 | 760.64 | 222.91 |
| Sc | 1 | 2.005 | 19.605 | 43.407 | 80.090 | 188 | 3.90 | 1.07 |
| Fe | 1 | 1.563 | 19.022 | 44.904 | 81.402 | 389 | 4.17 | 1.31 |
| Co | 1 | 1.555 | 18.584 | 44.803 | 81.323 | 399 | 3.89 | 1.22 |
| Ga | 1 | 1.578 | 11.963 | 42.204 | 79.759 | 287 | 1.87 | 0.60 |
| Cs | 1 | 2.985 | 5.337 | 39.045 | 77.691 | 29 | 0.08 | 0.02 |
| Cs | 1 | 2.848 | 5.251 | 39.041 | 77.689 | 28 | 0.08 | 0.02 |
| Cs | 1 | 2.998 | 4.582 | 38.972 | 77.654 | 21 | 0.06 | 0.01 |
| Cs | 1 | 2.888 | 5.650 | 39.081 | 77.709 | 32 | 0.09 | 0.02 |
| Cs | 1 | 2.923 | 5.327 | 39.054 | 77.696 | 30 | 0.08 | 0.02 |
| Cs | 1 | 2.898 | 5.340 | 39.048 | 77.692 | 29 | 0.08 | 0.02 |
| Cs | 1 | 2.848 | 5.541 | 39.102 | 77.722 | 35 | 0.09 | 0.02 |
| Cs | 1 | 2.877 | 4.940 | 38.996 | 77.666 | 23 | 0.06 | 0.02 |
| Cs | 1 | 2.826 | 5.364 | 39.065 | 77.702 | 31 | 0.08 | 0.02 |
| Cs | 1 | 2.805 | 6.557 | 39.222 | 77.781 | 48 | 0.13 | 0.03 |
| Cs | 1 | 2.844 | 5.008 | 39.028 | 77.684 | 27 | 0.07 | 0.02 |
| Cs | 1 | 2.857 | 5.062 | 39.017 | 77.677 | 26 | 0.07 | 0.02 |
| Cs | 1 | 2.903 | 5.793 | 39.104 | 77.721 | 35 | 0.09 | 0.02 |
| Cs | 1 | 2.835 | 5.372 | 39.085 | 77.712 | 33 | 0.09 | 0.02 |
| Cs | 1 | 2.885 | 5.853 | 39.117 | 77.728 | 36 | 0.10 | 0.02 |
| Cs | 1 | 2.944 | 4.841 | 39.008 | 77.673 | 25 | 0.07 | 0.02 |

### Limits

As a test, six supercells were drawn from the harmonic phonons' own distribution of displacements, with zero-point motion. This is the rms force that the harmonic constants miss in them, as a share of the whole, at the first of 100, 300 and 600 K where it passes 40%. A large share need not shift an element's mean frequency much.

| T (K) | All atoms of S57 | H | Sc | Fe | Co | Ga | Cs |
| --- | --- | --- | --- | --- | --- | --- | --- |
| 100 | 35% | 34% | 40% | 32% | 38% | 34% | 44% |
| 300 | 44% | 43% | 47% | 39% | 48% | 42% | 49% |

The motion is harmonic, so the peaks are symmetric. These values have no error bar of their own. The potential has no spins, so magnetic order, its heat capacity and its coupling to the lattice are left out. In S57 44% of the rms force at 300 K isn't harmonic, so its values at that temperature and above are rough. For Cs in S57 44% of the rms force isn't harmonic at 100 K, so that element's motion is rough from there. No separate long-range electric term is added to the phonons, so the splitting of longitudinal from transverse optical modes is missing at Γ and rough near it. The Cs–H shell has no clear end, as the next distance after 3.421 Å is 3.529 Å. No G(r) is given for neutrons, since the mean scattering length that divides it is near zero or isn't tabulated. Hydrogen's ln β is rough, since it is first order in a mass that doubles.
